# Simulated properties of YbTi6CoSbAuF36, polymorph S60

The nominal charges in YbTi6CoSbAuF36 are Yb +3, Ti +4, Co +3, Sb +3, Au +3 and F -1. A structure search gave the polymorphs and their orderings their names. “The learned potential” is the interatomic potential of that search. Our DFT code, like VASP, is a plane-wave DFT code. r²SCAN+EpsX is a hybrid whose share of exact exchange is set by the crystal's calculated ε∞. These logs supplement a report on the compound, whose other calculations supply the inputs that aren't derived here.

S60, an ordered state, as partly relaxed in r²SCAN+rVV10 with no U, in fractional coordinates:
P1; a 7.928, b 8.856, c 9.596, α 91.2, β 99.8, γ 96.8
Yb 0.055 0.941 0.020
Ti 0.065 0.530 0.088
Ti 0.337 0.130 0.382
Ti 0.425 0.572 0.888
Ti 0.548 0.993 0.936
Ti 0.753 0.994 0.316
Ti 0.047 0.281 0.765
Co 0.637 0.347 0.164
Sb 0.709 0.613 0.490
Au 0.140 0.893 0.642
F 0.527 0.513 0.072
F 0.502 0.003 0.752
F 0.192 0.383 0.130
F 0.557 0.017 0.395
F 0.259 0.947 0.471
F 0.174 0.137 0.697
F 0.296 0.382 0.857
F 0.917 0.941 0.213
F 0.551 0.775 0.933
F 0.562 0.195 0.995
F 0.145 0.209 0.367
F 0.115 0.625 0.255
F 0.995 0.440 0.882
F 0.696 0.771 0.343
F 0.252 0.005 0.207
F 0.473 0.560 0.429
F 0.952 0.682 0.520
F 0.080 0.164 0.937
F 0.741 0.452 0.608
F 0.594 0.517 0.814
F 0.751 0.489 0.334
F 0.011 0.848 0.802
F 0.855 0.419 0.101
F 0.444 0.224 0.540
F 0.780 0.192 0.266
F 0.071 0.394 0.620
F 0.252 0.639 0.007
F 0.586 0.953 0.143
F 0.314 0.954 0.948
F 0.300 0.655 0.742
F 0.840 0.186 0.714
F 0.891 0.012 0.481
F 0.947 0.704 0.024
F 0.458 0.259 0.268
F 0.676 0.761 0.621
F 0.786 0.002 0.952
Yb has 7 F at 2.14–2.30 Å; Ti has 6 F at 1.74–2.10 Å; Co has 6 F at 1.95–2.05 Å; Sb has 6 F at 1.85–2.00 Å; Au has 4 F at 2.01–2.40 Å.
By those neighbours, no two Yb share an anion; the Ti polyhedra share corners with one another and form isolated groups; no two Co share an anion; no two Sb share an anion; no two Au share an anion. All the bonds between cations and anions together form a three-dimensional network.

A calculation below may use another cell or other axes, or relax the structure again.

## Magnetism of YbTi6CoSbAuF36, polymorph S60

These runs look for the magnetic ground state. They fix a Hubbard U, try several fillings of the open shells, and go on to compare spin orders where there are any to compare.

Starting structure, polymorph S60, from a relaxation in r²SCAN+rVV10 that didn't meet its tolerances
atoms  volume (Å³ an atom)
46     14.320

Our DFT code, linear response in r²SCAN+U, polymorph S60, in a first state, with U in = Au 4.0 eV, Co 4.0 eV, Yb 4.0 eV, cell repeated 1×1×1
Crystal: 46 atoms, lattice volume = 658.702 Å³
Co (atom 42 and its equivalents): n₀ = 7.1378, χ₀ = -0.0369 eV⁻¹, χ = -0.0316 eV⁻¹, U = 4.615 eV
Yb (atom 44 and its equivalents): n₀ = 12.9771, χ₀ = -0.0092 eV⁻¹, χ = -0.0090 eV⁻¹, U = 2.306 eV
Au (atom 45 and its equivalents): n₀ = 9.1968, χ₀ = -0.0663 eV⁻¹, χ = -0.0612 eV⁻¹, U = 1.255 eV

Mean energy of the shell's filled levels (eV), polymorph S60, and the U at which r²SCAN+U meets HSE06: U in + (HSE06 − at U in) / (at U in + 1 − at U in)
element  measured from                      HSE06   at U in  at U in + 1  U (eV)
Yb       the mean of the filled F p levels  -0.337  -0.674   -1.229       3.39

Our DFT code, linear response in r²SCAN+U, polymorph S60, in the lowest state of an earlier search, with U in = Au 1.25 eV, Co 4.62 eV, Yb 3.39 eV, cell repeated 1×1×1
Crystal: 46 atoms, lattice volume = 658.702 Å³
Co (atom 42 and its equivalents): n₀ = 7.1324, χ₀ = -0.0339 eV⁻¹, χ = -0.0305 eV⁻¹, U = 3.305 eV
Yb (atom 44 and its equivalents): n₀ = 12.9783, χ₀ = -0.0104 eV⁻¹, χ = -0.0104 eV⁻¹, U = 0.392 eV
Au (atom 45 and its equivalents): n₀ = 9.2072, χ₀ = -0.0812 eV⁻¹, χ = -0.0728 eV⁻¹, U = 1.416 eV

Our DFT code, linear response in r²SCAN+U, polymorph S60, in the lowest state of an earlier search, with U in = Au 1.42 eV, Co 3.31 eV, Yb 3.39 eV, cell repeated 1×1×1
Crystal: 46 atoms, lattice volume = 658.702 Å³
Co (atom 42 and its equivalents): n₀ = 7.1437, χ₀ = -0.0410 eV⁻¹, χ = -0.0343 eV⁻¹, U = 4.813 eV
Yb (atom 44 and its equivalents): n₀ = 12.9784, χ₀ = -0.0104 eV⁻¹, χ = -0.0102 eV⁻¹, U = 1.396 eV
Au (atom 45 and its equivalents): n₀ = 9.2072, χ₀ = -0.0800 eV⁻¹, χ = -0.0717 eV⁻¹, U = 1.440 eV

Mean energy of the shell's filled levels (eV), polymorph S60, and the U at which r²SCAN+U meets HSE06: U in + (HSE06 − at U in) / (at U in + 1 − at U in)
element  measured from                      HSE06   at U in  at U in + 1  U (eV)
Yb       the mean of the filled F p levels  -0.337  -0.348   -0.898       3.37

Our DFT code, linear response in r²SCAN+U, polymorph S60, in the lowest state of the search below, with U in = Au 1.44 eV, Co 4.81 eV, Yb 3.37 eV, cell repeated 1×1×1
Crystal: 46 atoms, lattice volume = 658.702 Å³
Co (atom 42 and its equivalents): n₀ = 7.1309, χ₀ = -0.0331 eV⁻¹, χ = -0.0288 eV⁻¹, U = 4.417 eV
Yb (atom 44 and its equivalents): n₀ = 12.9784, χ₀ = -0.0104 eV⁻¹, χ = -0.0103 eV⁻¹, U = 1.435 eV
Au (atom 45 and its equivalents): n₀ = 9.2071, χ₀ = -0.0798 eV⁻¹, χ = -0.0716 eV⁻¹, U = 1.437 eV

Mean energy of the shell's filled levels (eV), polymorph S60, and the U at which r²SCAN+U meets HSE06: U in + (HSE06 − at U in) / (at U in + 1 − at U in)
element  measured from                      HSE06   at U in  at U in + 1  U (eV)
Yb       the mean of the filled F p levels  -0.337  -0.353   -0.89        3.34

U by element, polymorph S60. The U used comes from the state before the last search, as the mean over that element's sites, and the last column is how far it moves when recalculated in that search's lowest state
element  U used (eV)  from              change (eV)
Au       1.44         linear response   0.0
Co       4.81         linear response   -0.39
Yb       3.37         matched to HSE06  -0.03

Occupation-matrix control in r²SCAN+U, polymorph S60, Co with 7 electrons: 12 of 12 starts converged (the shell has 10 high-spin fillings), and the lowest 10 are listed. Heights are counted from the state that the search began with, which lies below them all
start                            above lowest (eV an ion)  gap (eV)  moments (μB)
↑ z2 xz yz x2-y2 xy, ↓ x2-y2 xy  0.0032                    1.88      Co -2.63 Yb +0.99 Au +0.55
↑ z2 xz yz x2-y2 xy, ↓ z2 yz     0.0035                    1.88      Co +2.63 Yb +0.99 Au +0.55
↑ z2 xz yz x2-y2 xy, ↓ xz xy     0.2138                    1.88      Co +2.63 Yb +0.99 Au +0.55
↑ z2 xz yz x2-y2 xy, ↓ yz xy     0.2996                    1.91      Co +2.63 Yb -0.99 Au +0.55
↑ z2 xz yz x2-y2 xy, ↓ z2 xy     0.6936                    1.41      Co +2.63 Yb +0.99 Au +0.55
↑ z2 xz yz x2-y2 xy, ↓ yz x2-y2  0.7373                    1.23      Co +2.63 Yb +0.99 Au +0.55
↑ z2 xz yz x2-y2 xy, ↓ z2 xz     0.7523                    1.19      Co +2.63 Yb +0.99 Au +0.55
↑ z2 xz yz x2-y2 xy, ↓ xz x2-y2  0.7523                    1.18      Co +2.63 Yb +0.99 Au +0.55
↑ z2 xz yz x2-y2 xy, ↓ xz yz     0.9814                    1.91      Co +0.88 Yb -0.98 Au +0.55
↑ z2 xz yz x2-y2 xy, ↓ z2 x2-y2  1.5725                    1.20      Co +2.63 Yb +0.99 Au +0.55

Occupation-matrix control in r²SCAN+U, polymorph S60, Yb with 13 electrons: 11 of 11 starts converged (its two orbital bases give 11 distinct high-spin fillings), and the lowest 10 are listed.

start                                                                                     above lowest (eV an ion)  gap (eV)  moments (μB)
↑ z3 xz2 yz2 z(x2-y2) xyz x(x2-3y2) y(3x2-y2), ↓ z3 yz2 z(x2-y2) xyz x(x2-3y2) y(3x2-y2)  0.0000                    1.92      Co +2.63 Yb +0.98 Au -0.55
↑ x3 y3 z3 x(y2-z2) y(z2-x2) z(x2-y2) xyz, ↓ x3 z3 x(y2-z2) y(z2-x2) z(x2-y2) xyz         0.0114                    1.92      Co +2.63 Yb +0.99 Au -0.55
↑ z3 xz2 yz2 z(x2-y2) xyz x(x2-3y2) y(3x2-y2), ↓ z3 xz2 yz2 z(x2-y2) xyz x(x2-3y2)        0.0292                    1.91      Co +2.63 Yb -0.99 Au -0.55
↑ z3 xz2 yz2 z(x2-y2) xyz x(x2-3y2) y(3x2-y2), ↓ z3 xz2 z(x2-y2) xyz x(x2-3y2) y(3x2-y2)  0.0517                    1.91      Co +2.63 Yb +0.99 Au +0.55
↑ x3 y3 z3 x(y2-z2) y(z2-x2) z(x2-y2) xyz, ↓ x3 y3 z3 x(y2-z2) z(x2-y2) xyz               0.0521                    1.91      Co +2.63 Yb +0.99 Au +0.55
↑ x3 y3 z3 x(y2-z2) y(z2-x2) z(x2-y2) xyz, ↓ x3 y3 z3 x(y2-z2) y(z2-x2) xyz               0.0583                    1.91      Co +2.63 Yb +0.99 Au +0.55
↑ x3 y3 z3 x(y2-z2) y(z2-x2) z(x2-y2) xyz, ↓ x3 y3 z3 y(z2-x2) z(x2-y2) xyz               0.0902                    1.88      Co +2.63 Yb +1.00 Au +0.55
↑ x3 y3 z3 x(y2-z2) y(z2-x2) z(x2-y2) xyz, ↓ x3 y3 z3 x(y2-z2) y(z2-x2) z(x2-y2)          0.0941                    1.90      Co +2.63 Yb +1.00 Au +0.55
↑ x3 y3 z3 x(y2-z2) y(z2-x2) z(x2-y2) xyz, ↓ y3 z3 x(y2-z2) y(z2-x2) z(x2-y2) xyz         0.1474                    1.77      Co +2.63 Yb +0.99 Au +0.55
↑ x3 y3 z3 x(y2-z2) y(z2-x2) z(x2-y2) xyz, ↓ x3 y3 x(y2-z2) y(z2-x2) z(x2-y2) xyz         0.1705                    1.77      Co +2.63 Yb +0.99 Au +0.55

Occupation-matrix control in r²SCAN+U, polymorph S60, Au with 9 electrons: 5 of 5 starts converged (the shell has 5 high-spin fillings), and the lowest 5 are listed
start                                  above lowest (eV an ion)  gap (eV)  moments (μB)
↑ z2 xz yz x2-y2 xy, ↓ z2 xz x2-y2 xy  0.0000                    1.88      Co +2.63 Yb -0.99 Au -0.55
↑ z2 xz yz x2-y2 xy, ↓ xz yz x2-y2 xy  0.0014                    1.88      Co +2.63 Yb +0.99 Au +0.55
↑ z2 xz yz x2-y2 xy, ↓ z2 xz yz xy     0.0014                    1.88      Co +2.63 Yb +0.99 Au +0.55
↑ z2 xz yz x2-y2 xy, ↓ z2 xz yz x2-y2  0.0014                    1.88      Co +2.63 Yb +0.99 Au +0.55
↑ z2 xz yz x2-y2 xy, ↓ z2 yz x2-y2 xy  0.0022                    1.88      Co +2.63 Yb +0.99 Au +0.55

U-ramping in r²SCAN+U, polymorph S60
share of U  E (eV)        gap (eV)
0           -82821.92136  0.076
0.1         -82821.90023  0.092
0.2         -82821.78067  0.11
0.4         -82821.58312  0.341
0.6         -82821.2433   0.847
0.8         -82821.07564  1.454
1           -82821.07843  1.882

The routes to the ground state at that U, polymorph S60. Each is named for its start, which the run is free to leave. The fillings tried have the nominal charge's count of electrons, or one within an electron of it. Where none of them beat the state that the search began with, an element's lowest filling is that state's
route                          E (eV)        gap (eV)  moments (μB)
lowest of all                  -82821.09037  1.919     Co +2.63 Yb +0.98 Au -0.55
each element's lowest filling  -82821.08557  1.877     Co +2.63 Yb +0.99 Au +0.55
Our code's search              -82821.08558  1.878     Co +2.63 Yb +0.99 Au +0.55
U-ramping                      -82821.07843  1.882     Co +2.63 Yb -0.99 Au -0.55

Unlike fillings after relaxation of the cell and atoms in r²SCAN+U+D4, polymorph S60. The spin orders are calculated on filling 1
state      atoms  volume (Å³ an atom)  space group  E (eV)        gap (eV)  moments (μB)
filling 1  46     14.691               P1           -82823.11478  1.908     Co +2.66 Yb +0.99 Au +0.56
filling 2  46     14.7                 P1           -82823.10571  1.908     Co +2.66 Yb +0.99 Au +0.56
filling 3  46     14.692               P1           -82823.11477  1.907     Co +2.66 Yb +0.99 Au +0.56

The primitive cell to which the supercells and wavevectors below refer, and its spins, polymorph S60
a =   7.9675  -0.0276  -0.0043  (Å; length 7.968)
b =  -1.0881   8.8685   0.0146  (Å; length 8.935)
c =  -1.6455  -0.3729   9.5685  (Å; length 9.716)
element  fractional position   moment (μB)
Co       0.6337 0.3477 0.1640  +2.66
Yb       0.0546 0.9436 0.0211  +0.99
Au       0.1387 0.8949 0.6427  +0.56

Collinear spin orders in r²SCAN+U, polymorph S60, with the occupation matrices held (which in tests changed such energies by up to about a third): the lowest 14 of 20, each against parallel spins in its own supercell (rows of the matrix on the primitive cell)
supercell    spins   above parallel (meV a primitive cell)  gap (eV)
101/011/002  uuuddd  -4.205                                 1.93
100/010/001  uud     -4.191                                 1.93
100/010/002  uddduu  -4.104                                 1.94
110/020/001  ududud  -4.093                                 1.94
101/010/002  uuuddd  -4.076                                 1.93
100/020/001  uudddu  -4.076                                 1.93
100/011/002  uuuddd  -3.451                                 1.93
200/010/001  uudddu  -3.428                                 1.93
100/020/001  ududud  -3.334                                 1.93
101/010/002  uddduu  -3.334                                 1.93
110/020/001  uudddu  -3.316                                 1.93
101/011/002  uddduu  -3.216                                 1.93
100/010/001  udu     -3.206                                 1.92
101/011/002  ududud  -0.990                                 1.92

The order that is called the lowest from here on, polymorph S60
uud in 100/010/001
It lies 0.014 meV a primitive cell above uuuddd in 101/011/002, and is taken because a near-tie goes to the earlier supercell in a fixed list, and to parallel spins.

Heisenberg fit, E = −Σ J s·s′ over pairs of unit spins within 7.0 Å, polymorph S60: 20 orders, rms energy 3.024 meV, rms miss of an order that is left out 0.536 meV
pair   distance (Å)  pairs a cell  J (meV)         error (meV)
Au–Co  6.79–6.79     1             -0.105          0.090
Au–Yb  3.88–3.88     1             -1.670          0.091
Au–Yb  5.99–5.99     1             -0.036          0.070
Co–Yb  5.45–5.45     1             -0.083          0.079
Co–Yb  5.54–5.54     1             -0.093          0.082
Co–Yb  6.23–6.23     1             not determined

Our DFT code, HSE06, polymorph S60, the lowest order, run in supercell 101/011/002
Crystal: 92 atoms, lattice volume = 1351.611 Å³
Magnetization: 6.0000 μB (402.0000 up, 396.0000 down)
Absolute magnetization: 10.2355 μB (∫|ρ↑−ρ↓|, with the PAW one-centre terms)
E sigma→0 (E₀):  -165376.815073 eV

Our DFT code, HSE06, polymorph S60, a rival (uuuddd in 101/011/002), run in supercell 101/011/002
Crystal: 92 atoms, lattice volume = 1351.611 Å³
Magnetization: 0.0000 μB (399.0000 up, 399.0000 down)
Absolute magnetization: 10.2358 μB (∫|ρ↑−ρ↓|, with the PAW one-centre terms)
E sigma→0 (E₀):  -165376.815101 eV

That rival above the lowest order, polymorph S60. It is the closest among the orders that fit one supercell with the lowest, kept their moments before the hybrid and differ from it in the fitted pairs' alignments. The hybrid's difference is rounded to a hundredth of a meV
functional  meV a primitive cell
r²SCAN+U    -0.014
HSE06       -0.010

Classical Monte Carlo on the fitted couplings, without anisotropy, polymorph S60. Those that aren't determined keep the damped fit's own values. The order parameter m is the root of the spins' share in their strongest wavevector, and the other columns are the largest cell's. χ is from the net moment's mean square with nothing subtracted, so in a cell with a net moment it grows with the cell
T (K)  m, 432 spins  m, 1152 spins  m, 3600 spins  C (k_B a spin)  χ (μB/T a spin)  net moment / saturation  wavevector
0.146  0.758         0.745          0.748          1.06            0.96             0.009                    0.5 0.5 0
0.194  0.585         0.653          0.632          1.33            0.916            0.010                    0.5 0.5 0
0.257  0.453         0.357          0.298          0.95            1.05             0.012                    0.5 0.5 0
0.341  0.274         0.189          0.134          0.81            0.988            0.014                    0.5 0.4 0
0.453  0.235         0.157          0.098          0.88            0.901            0.015                    0.5 0.3 0

Peaks in that Monte Carlo, polymorph S60
spins  peak of m's variance (K)  maximum of smoothed C (K)  its height (k_B a spin)
432    0.23                      0.194                      1.48
1152   0.21                      0.157                      1.20
3600   0.24                      0.223                      1.24
peak of m's variance for 8 sets of couplings drawn from the fit's errors, each cooled through half as many temperatures, 432 spins (K): 0.39, 0.55, 0.49, 0.38, 0.61, 0.52, 0.81, 0.91
their standard deviation (K): 0.19
m at the lowest temperature (0.146 K), from the smallest cell to the largest: 0.758, 0.745, 0.748
the largest cell's strongest wavevector at the 8 temperatures below the peak: 0.5 0.5 0 at 8
its highest m there: 0.748

The lowest order after its own relaxation in r²SCAN+U+D4, polymorph S60
state         atoms  volume (Å³ an atom)  space group  E (eV)        gap (eV)  moments (μB)
lowest order  46     14.691               P1           -82823.11904  1.929     Co +2.66 Yb +0.98 Au -0.55



Our DFT code, the run with spin–orbit coupling, polymorph S60. Fully relativistic potentials give this energy a zero of its own.
r²SCAN+U gives a shell that isn't half full too little orbital moment, in an f shell by several times, so its orbital and total moments here are unreliable
Magnetization: |M| = 2.9669 μB,  M = (+2.9668, +0.0058, -0.0247) μB
E sigma→0 (E₀):  -82754.060646 eV
--- Hubbard shell moments (per corrected site; Tr N in electrons; μ in μ_B) ---
  shell 0 (Co): Tr N=7.1206  μ_S=(+2.8420, +0.0001, -0.0002)  μ_L=(+0.1006, +0.0015, -0.0065)  μ=(+2.9425, +0.0016, -0.0067)
  shell 1 (Yb): Tr N=12.9807  μ_S=(+0.8911, -0.0003, -0.0001)  μ_L=(+0.6126, -0.0088, +0.0015)  μ=(+1.5038, -0.0092, +0.0014)
  shell 2 (Au): Tr N=9.1878  μ_S=(-0.6283, +0.0050, -0.0196)  μ_L=(-0.3491, +0.0534, -0.1700)  μ=(-0.9774, +0.0584, -0.1895)

Our DFT code, high-frequency dielectric tensor by linear response in HSE06, polymorph S60, and the hybrid's share of exact exchange
  2.231    0.017   -0.012
  0.017    2.254   -0.012
 -0.012   -0.012    2.258
3 / trace = 3 / 6.742 = 0.445

On the structure relaxed in r2SCAN+EpsX+D4, polymorph S60 (46 atoms, P1, 14.418 Å³ an atom). The gaps are between the points of a coarse k-mesh, and so are upper limits
method and order                E (eV)        gap (eV)  net moment (μB)  moments (μB)
r2SCAN+EpsX+D4, lowest order    -82770.09224  6.66      3.0              Co +2.69 Yb +1.00 Au -0.61
r2SCAN+EpsX+D4, parallel spins  -82770.09095  6.667     5.0              Co +2.69 Yb +1.00 Au +0.61
HSE06+D4, lowest order          -82692.0188   2.523     3.0              Co +2.64 Yb +0.99 Au -0.56

The lowest order's own cell after that relaxation, and its moments over 0.3 μB, polymorph S60
a =   7.9303  -0.0271   0.0152  (Å; length 7.930)
b =  -1.0827   8.7955   0.0169  (Å; length 8.862)
c =  -1.6145  -0.3645   9.5088  (Å; length 9.652)
element  fractional position   moment (μB)
Co       0.6354 0.3470 0.1638  +2.69
Yb       0.0567 0.9434 0.0220  +1.00
Au       0.1446 0.8935 0.6428  -0.61

### Limits

An order is the lowest only among the collinear ones that were tried, and on the one state of the open shells that they started from. Any temperature is for classical spins with fitted couplings. For an open f shell that isn't half filled, those leave out the shell's large anisotropy, and the temperature is no prediction.

## Thermal expansion and heat capacity of polymorph S60

The phonons here are calculated in the learned interatomic potential that was used for the structure search.

A harmonic crystal doesn't expand. A real one does because its frequencies change with strain, so that straining it can lower the phonons' free energy at the cost of some elastic energy. Two routes are taken. The first expands to first order about the static structure, which gives every direction. The second finds the least of the free energy over several volumes, which also gives the bulk modulus against temperature, but it keeps the static shape of the cell at each volume. Neither includes the change of frequency that the phonons' own amplitudes bring.

### Polymorph S60

The structure (P1, 46 atoms) was taken from DFT and relaxed again in the learned potential, since phonons need a structure at rest in the forces that are used. Its volume went from 14.320 to 14.656 Å³ per atom, a change of 2.3%, and the furthest that an atom moved within the cell was 0.120 Å. The conventional cell is then a = 7.946, b = 8.904 and c = 9.735 Å, with α = 91.0°, β = 99.0° and γ = 97.5°.

The force constants come from moving each of the 46 atoms of the primitive cell by ±0.02 Å along three axes, in a supercell of 2990 atoms whose shortest repeat is 36.2 Å. On a mesh of 8×8×6 wave vectors, which avoids Γ, the frequencies reach 24.39 THz and average 9.26 THz. The lowest is 0.13 THz, so none on this mesh is imaginary.

The softest interpolated modes were calculated again in supercells that hold their wave vectors, which are given in the conventional cell's reciprocal axes.

| q | Atoms in the supercell | Lowest mode as interpolated (THz) | Calculated directly (THz) |
| --- | --- | --- | --- |
| (0, 1/8, 1/8) | 368 | 0.17i | 0.30 |

The mesh's modes are spread as follows, per atom of the crystal. Each mode is divided among the elements by their shares of its kinetic energy.

| Frequency (THz) | All | F | Ti | Co | Sb | Yb | Au |
| --- | --- | --- | --- | --- | --- | --- | --- |
| 0.00 to 0.81 | 0.0285 | 0.0149 | 0.0045 | 0.0009 | 0.0033 | 0.0019 | 0.0030 |
| 0.81 to 1.63 | 0.1593 | 0.0910 | 0.0205 | 0.0029 | 0.0147 | 0.0079 | 0.0224 |
| 1.63 to 2.44 | 0.1702 | 0.1148 | 0.0203 | 0.0025 | 0.0081 | 0.0092 | 0.0154 |
| 2.44 to 3.25 | 0.1919 | 0.1489 | 0.0159 | 0.0042 | 0.0034 | 0.0105 | 0.0090 |
| 3.25 to 4.06 | 0.1799 | 0.1413 | 0.0149 | 0.0036 | 0.0017 | 0.0133 | 0.0052 |
| 4.06 to 4.88 | 0.1646 | 0.1307 | 0.0148 | 0.0079 | 0.0015 | 0.0076 | 0.0021 |
| 4.88 to 5.69 | 0.1829 | 0.1534 | 0.0152 | 0.0082 | 0.0018 | 0.0029 | 0.0014 |
| 5.69 to 6.50 | 0.1669 | 0.1399 | 0.0152 | 0.0084 | 0.0009 | 0.0016 | 0.0009 |
| 6.50 to 7.32 | 0.1670 | 0.1396 | 0.0185 | 0.0051 | 0.0014 | 0.0019 | 0.0005 |
| 7.32 to 8.13 | 0.1743 | 0.1440 | 0.0189 | 0.0034 | 0.0057 | 0.0014 | 0.0009 |
| 8.13 to 8.94 | 0.1940 | 0.1661 | 0.0177 | 0.0036 | 0.0041 | 0.0017 | 0.0008 |
| 8.94 to 9.76 | 0.1753 | 0.1442 | 0.0232 | 0.0030 | 0.0026 | 0.0019 | 0.0005 |
| 9.76 to 10.57 | 0.1352 | 0.1082 | 0.0186 | 0.0041 | 0.0021 | 0.0018 | 0.0004 |
| 10.57 to 11.38 | 0.0685 | 0.0506 | 0.0132 | 0.0029 | 0.0009 | 0.0005 | 0.0003 |
| 11.38 to 12.19 | 0.0590 | 0.0388 | 0.0159 | 0.0034 | 0.0005 | 0.0002 | 0.0004 |
| 12.19 to 13.01 | 0.0126 | 0.0119 | 0.0005 | 0.0000 | 0.0000 | 0.0001 | 0.0000 |
| 13.01 to 13.82 | 0.0526 | 0.0487 | 0.0031 | 0.0001 | 0.0000 | 0.0003 | 0.0003 |
| 13.82 to 14.63 | 0.0431 | 0.0390 | 0.0039 | 0.0001 | 0.0001 | 0.0000 | 0.0001 |
| 14.63 to 15.45 | 0.0657 | 0.0549 | 0.0099 | 0.0001 | 0.0001 | 0.0001 | 0.0005 |
| 15.45 to 16.26 | 0.0566 | 0.0436 | 0.0120 | 0.0001 | 0.0001 | 0.0000 | 0.0006 |
| 16.26 to 17.07 | 0.0626 | 0.0475 | 0.0145 | 0.0001 | 0.0003 | 0.0001 | 0.0001 |
| 17.07 to 17.89 | 0.0524 | 0.0422 | 0.0098 | 0.0001 | 0.0002 | 0.0001 | 0.0001 |
| 17.89 to 18.70 | 0.0499 | 0.0402 | 0.0090 | 0.0002 | 0.0003 | 0.0000 | 0.0001 |
| 18.70 to 19.51 | 0.0463 | 0.0387 | 0.0065 | 0.0001 | 0.0009 | 0.0000 | 0.0001 |
| 19.51 to 20.32 | 0.0363 | 0.0298 | 0.0060 | 0.0001 | 0.0004 | 0.0000 | 0.0000 |
| 20.32 to 21.14 | 0.0435 | 0.0357 | 0.0057 | 0.0001 | 0.0020 | 0.0000 | 0.0000 |
| 21.14 to 21.95 | 0.0652 | 0.0526 | 0.0052 | 0.0000 | 0.0074 | 0.0000 | 0.0000 |
| 21.95 to 22.76 | 0.0435 | 0.0316 | 0.0114 | 0.0000 | 0.0004 | 0.0000 | 0.0000 |
| 22.76 to 23.58 | 0.0887 | 0.0627 | 0.0257 | 0.0000 | 0.0002 | 0.0000 | 0.0000 |
| 23.58 to 24.39 | 0.0635 | 0.0423 | 0.0209 | 0.0000 | 0.0002 | 0.0000 | 0.0000 |

#### Heat capacity and entropy

With x = hν/kT, a mode adds k·x²eˣ/(eˣ − 1)² to the heat capacity, k[x/(eˣ − 1) − ln(1 − e⁻ˣ)] to the entropy, and hν/2 + kT ln(1 − e⁻ˣ) to the free energy. These are averaged over the mesh, and given per atom. The mean square frequency is 127.72 THz², which corresponds to a Debye temperature of (h/k)·√(5⟨ν²⟩/3) = 700 K.

| T (K) | Free energy (meV) | Energy (meV) | Entropy (k) | Cv (k) | Cv (J/(g K)) |
| --- | --- | --- | --- | --- | --- |
| 0 | 57.46 | 57.46 | 0.0000 | 0.0000 | 0.0000 |
| 30 | 57.34 | 57.73 | 0.1513 | 0.2895 | 0.0727 |
| 40 | 57.16 | 58.04 | 0.2547 | 0.4367 | 0.1097 |
| 50 | 56.89 | 58.48 | 0.3679 | 0.5838 | 0.1467 |
| 75 | 55.78 | 60.12 | 0.6723 | 0.9355 | 0.2351 |
| 100 | 53.99 | 62.48 | 0.9846 | 1.2421 | 0.3121 |
| 125 | 51.54 | 65.44 | 1.2901 | 1.4967 | 0.3761 |
| 150 | 48.44 | 68.89 | 1.5821 | 1.7070 | 0.4290 |
| 200 | 40.45 | 76.98 | 2.1200 | 2.0285 | 0.5098 |
| 250 | 30.26 | 86.24 | 2.5985 | 2.2563 | 0.5670 |
| 300 | 18.13 | 96.33 | 3.0251 | 2.4198 | 0.6081 |
| 350 | 4.25 | 107.03 | 3.4076 | 2.5389 | 0.6381 |
| 400 | −11.18 | 118.17 | 3.7526 | 2.6269 | 0.6602 |
| 450 | −28.04 | 129.64 | 4.0660 | 2.6932 | 0.6768 |
| 500 | −46.18 | 141.35 | 4.3525 | 2.7440 | 0.6896 |
| 600 | −85.93 | 165.33 | 4.8596 | 2.8149 | 0.7074 |
| 700 | −129.74 | 189.80 | 5.2972 | 2.8606 | 0.7189 |
| 800 | −177.07 | 214.59 | 5.6813 | 2.8914 | 0.7267 |
| 900 | −227.53 | 239.60 | 6.0232 | 2.9132 | 0.7321 |
| 1000 | −280.78 | 264.78 | 6.3310 | 2.9291 | 0.7361 |

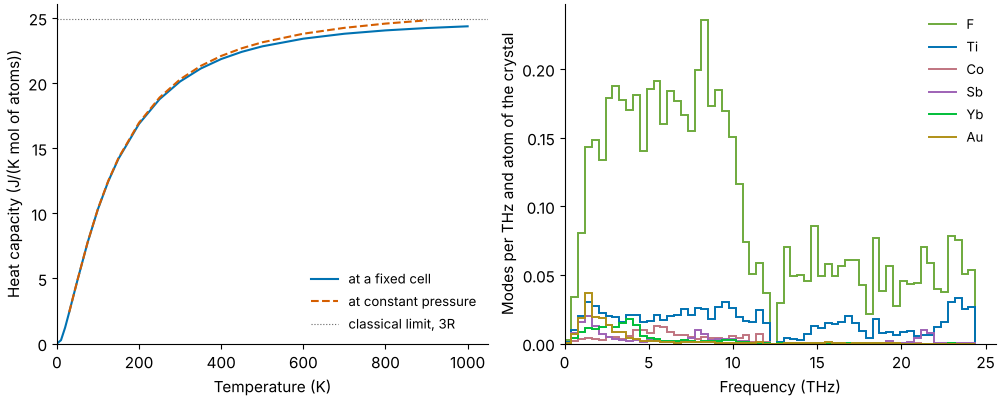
The lattice's heat capacity in S60 (left), and the density of the phonons from which it comes, divided among the elements by their shares of each mode's kinetic energy (right). The curve at constant pressure ends before the strain from warming passes 1.7% in the mean or 3% in one direction.

#### Stiffness

The cell was strained by ±0.6% in each of the six Voigt directions, with shears as engineering strains, and its atoms were relaxed each time. x, y and z are the Cartesian axes in which the conventional cell's unit vectors are a = (1.000, −0.006, 0.006), b = (−0.124, 0.992, 0.000), c = (−0.162, −0.038, 0.986). Stresses are in GPa, and positive in tension.

| Strain | xx | yy | zz | yz | xz | xy | Energy (meV/atom) | Largest shift (Å) |
| --- | --- | --- | --- | --- | --- | --- | --- | --- |
| +xx | 0.308 | 0.055 | 0.102 | −0.014 | −0.016 | 0.005 | 0.088 | 0.047 |
| −xx | −0.315 | −0.053 | −0.104 | 0.015 | 0.014 | 0.001 | 0.089 | 0.045 |
| +yy | 0.052 | 0.340 | 0.075 | 0.024 | −0.010 | 0.046 | 0.096 | 0.024 |
| −yy | −0.056 | −0.346 | −0.081 | −0.023 | 0.010 | −0.046 | 0.098 | 0.025 |
| +zz | 0.100 | 0.077 | 0.186 | −0.001 | −0.040 | 0.025 | 0.054 | 0.026 |
| −zz | −0.106 | −0.080 | −0.191 | 0.003 | 0.039 | −0.025 | 0.055 | 0.026 |
| +yz | −0.015 | 0.022 | −0.004 | 0.085 | 0.013 | 0.008 | 0.026 | 0.019 |
| −yz | 0.014 | −0.024 | 0.001 | −0.084 | −0.012 | −0.008 | 0.026 | 0.019 |
| +xz | −0.015 | −0.010 | −0.041 | 0.013 | 0.073 | −0.002 | 0.023 | 0.026 |
| −xz | 0.015 | 0.010 | 0.038 | −0.013 | −0.075 | 0.002 | 0.024 | 0.025 |
| +xy | 0.004 | 0.047 | 0.024 | 0.008 | −0.002 | 0.061 | 0.020 | 0.021 |
| −xy | −0.001 | −0.045 | −0.025 | −0.008 | 0.002 | −0.061 | 0.019 | 0.022 |

Each column of the stiffness is the difference between two such stresses over 0.012. So C₁₁ = (0.308 − (−0.315))/0.012 = 51.9 GPa. Making the matrix symmetric and giving it the relaxed structure's symmetry changes no entry by more than 0.1 GPa.

| C (GPa) | xx | yy | zz | yz | xz | xy |
| --- | --- | --- | --- | --- | --- | --- |
| xx | 51.9 | 9.0 | 17.2 | −2.4 | −2.5 | 0.4 |
| yy | 9.0 | 57.2 | 13.0 | 3.8 | −1.6 | 7.7 |
| zz | 17.2 | 13.0 | 31.4 | −0.4 | −6.6 | 4.1 |
| yz | −2.4 | 3.8 | −0.4 | 14.1 | 2.2 | 1.4 |
| xz | −2.5 | −1.6 | −6.6 | 2.2 | 12.4 | −0.3 |
| xy | 0.4 | 7.7 | 4.1 | 1.4 | −0.3 | 10.2 |

Its least eigenvalue is 8.2 GPa, so it resists every strain. Its inverse is the compliance S, and one over the sum of S's upper left nine entries is the static bulk modulus under even pressure, 20.0 GPa.

#### Grüneisen parameters

The force constants were calculated again in each of the twelve strained cells. A mode with eigenvector e and angular frequency ω then has γᵢ = −⟨e|∂D/∂εᵢ|e⟩/(2ω²) = −∂ln ω/∂εᵢ, where D is the dynamical matrix, and its volume parameter is the mean of γ along x, y and z. The optical modes at Γ are these. Modes within 0.005 THz share their mean. No separate long-range electric term is added to the phonons, so the splitting of longitudinal from transverse optical modes is missing at Γ and rough near it.

| Mode | THz | Mostly | γ xx | γ yy | γ zz | γ volume |
| --- | --- | --- | --- | --- | --- | --- |
| 4 | 0.97 | F 44% | 4.98 | −3.99 | 1.23 | 0.74 |
| 5 | 1.20 | F 68% | 1.88 | 0.02 | 2.13 | 1.35 |
| 6 | 1.34 | F 73% | 0.91 | 0.13 | −1.02 | 0.01 |
| 7 | 1.46 | F 62% | 1.42 | 0.65 | 0.69 | 0.92 |
| 8 | 1.46 | F 71% | 0.98 | −0.50 | 1.40 | 0.63 |
| 9 | 1.62 | F 61% | 0.90 | −0.01 | −0.05 | 0.28 |
| 10 | 1.73 | F 68% | 1.47 | −0.24 | 0.60 | 0.61 |
| 11 | 1.79 | F 70% | 0.31 | 0.23 | 2.29 | 0.94 |
| 12 | 1.92 | F 61% | 0.40 | 0.46 | 1.06 | 0.64 |
| 13 | 1.98 | F 72% | 0.32 | 0.91 | 2.06 | 1.10 |
| 14 | 2.09 | F 63% | 0.98 | 0.19 | 1.40 | 0.86 |
| 15 | 2.11 | F 52% | −0.25 | −0.13 | −0.17 | −0.19 |
| 16 | 2.26 | F 68% | 0.93 | 0.82 | 1.00 | 0.92 |
| 17 | 2.29 | F 67% | 0.67 | −0.30 | 1.47 | 0.61 |
| 18 | 2.56 | F 83% | 1.24 | 0.71 | 1.16 | 1.04 |
| 19 | 2.61 | F 79% | −0.20 | −0.23 | 0.48 | 0.01 |
| 20 | 2.71 | F 73% | 1.84 | 0.09 | 0.23 | 0.72 |
| 21 | 2.80 | F 87% | 0.79 | 0.40 | 0.21 | 0.47 |
| 22 | 2.83 | F 77% | 2.16 | 1.17 | 1.42 | 1.58 |
| 23 | 2.93 | F 77% | 0.90 | 1.21 | 1.37 | 1.16 |
| 24 | 3.07 | F 82% | 1.74 | 0.62 | 0.65 | 1.00 |
| 25 | 3.17 | F 87% | 1.00 | 1.25 | 1.03 | 1.09 |
| 26 | 3.21 | F 83% | 1.17 | 0.97 | 0.52 | 0.88 |
| 27 | 3.34 | F 57% | 0.59 | −0.26 | 0.31 | 0.22 |
| 28 | 3.35 | F 79% | 1.45 | 0.40 | 0.27 | 0.71 |
| 29 | 3.52 | F 91% | 0.88 | 0.39 | 1.32 | 0.86 |
| 30 | 3.69 | F 78% | 1.30 | 0.63 | 0.63 | 0.85 |
| 31 | 3.74 | F 82% | 1.73 | 0.97 | 1.01 | 1.24 |
| 32 | 3.84 | F 73% | 1.18 | 0.57 | 0.15 | 0.63 |
| 33 | 3.98 | F 83% | 1.05 | 0.35 | 0.30 | 0.57 |
| 34 | 4.08 | F 77% | 0.52 | 0.04 | 0.44 | 0.33 |
| 35 | 4.12 | F 84% | 0.48 | 0.10 | −0.06 | 0.17 |
| 36 | 4.31 | F 82% | 1.05 | 0.87 | 1.06 | 0.99 |
| 37 | 4.37 | F 72% | 2.16 | 0.49 | 0.28 | 0.98 |
| 38 | 4.45 | F 74% | 1.21 | 0.34 | 0.51 | 0.69 |
| 39 | 4.54 | F 87% | 1.05 | 0.11 | 0.11 | 0.43 |
| 40 | 4.64 | F 81% | 1.05 | 0.71 | 0.60 | 0.79 |
| 41 | 4.75 | F 74% | 0.52 | 0.17 | 0.47 | 0.39 |
| 42 | 4.89 | F 89% | 0.18 | 0.20 | 0.14 | 0.17 |
| 43 | 4.99 | F 80% | 0.21 | 0.56 | 0.30 | 0.36 |
| 44 | 5.08 | F 95% | 0.13 | 0.45 | 0.04 | 0.21 |
| 45 | 5.30 | F 84% | 0.61 | 0.20 | 0.42 | 0.41 |
| 46 | 5.35 | F 81% | 0.45 | 0.15 | 0.15 | 0.25 |
| 47 | 5.41 | F 76% | 0.15 | 0.72 | 0.28 | 0.38 |
| 48 | 5.49 | F 93% | 0.70 | 0.32 | −0.08 | 0.31 |
| 49 | 5.52 | F 81% | 0.53 | 0.55 | 0.54 | 0.54 |
| 50 | 5.62 | F 91% | 0.60 | 0.53 | 0.55 | 0.56 |
| 51 | 5.70 | F 74% | 0.39 | 0.14 | 0.14 | 0.22 |
| 52 | 5.87 | F 86% | 0.06 | 0.11 | 0.16 | 0.11 |
| 53 | 5.98 | F 79% | 0.15 | 0.38 | 0.18 | 0.24 |
| 54 | 6.04 | F 87% | 0.79 | 0.24 | 0.26 | 0.43 |
| 55 | 6.22 | F 83% | 0.29 | 0.17 | 0.25 | 0.24 |
| 56 | 6.33 | F 81% | 0.58 | 0.62 | 0.52 | 0.58 |
| 57 | 6.41 | F 87% | 0.48 | 0.41 | 0.22 | 0.37 |
| 58 | 6.60 | F 82% | −0.12 | −0.02 | −0.04 | −0.06 |
| 59 | 6.63 | F 88% | 0.18 | 0.27 | 0.58 | 0.35 |
| 60 | 6.73 | F 82% | 0.03 | −0.01 | 0.09 | 0.04 |
| 61 | 6.81 | F 89% | 0.01 | 0.39 | 0.30 | 0.23 |
| 62 | 6.98 | F 79% | 0.26 | 0.36 | 0.15 | 0.26 |
| 63 | 7.09 | F 79% | 0.29 | −0.13 | 0.22 | 0.12 |
| 64 | 7.12 | F 85% | 0.10 | 0.05 | 0.31 | 0.15 |
| 65 | 7.23 | F 83% | 0.36 | 0.31 | 0.30 | 0.32 |
| 66 | 7.30 | F 73% | 0.53 | 0.12 | 0.49 | 0.38 |
| 67 | 7.44 | F 89% | 0.71 | 0.12 | 0.18 | 0.34 |
| 68 | 7.64 | F 84% | −0.13 | 0.16 | 0.31 | 0.11 |
| 69 | 7.71 | F 82% | 0.56 | 0.32 | 0.31 | 0.40 |
| 70 | 7.79 | F 83% | 0.50 | −0.12 | −0.05 | 0.11 |
| 71 | 7.82 | F 79% | −0.03 | −0.08 | 0.03 | −0.03 |
| 72 | 7.98 | F 86% | 0.38 | 0.11 | 0.32 | 0.27 |
| 73 | 8.10 | F 84% | 0.49 | 0.28 | 0.33 | 0.37 |
| 74 | 8.18 | F 86% | 0.32 | 0.04 | 0.10 | 0.15 |
| 75 | 8.22 | F 81% | 0.04 | 0.16 | −0.06 | 0.05 |
| 76 | 8.34 | F 77% | 0.40 | 0.29 | 0.32 | 0.34 |
| 77 | 8.41 | F 88% | 0.54 | 0.05 | 0.37 | 0.32 |
| 78 | 8.44 | F 86% | 0.30 | 0.20 | 0.37 | 0.29 |
| 79 | 8.51 | F 87% | 0.18 | 0.21 | 0.14 | 0.18 |
| 80 | 8.65 | F 86% | 0.57 | 0.27 | 0.19 | 0.34 |
| 81 | 8.73 | F 90% | 0.40 | 0.19 | 0.98 | 0.52 |
| 82 | 8.84 | F 86% | 0.48 | 0.13 | 0.22 | 0.28 |
| 83 | 8.98 | F 85% | 0.69 | 0.43 | 0.18 | 0.43 |
| 84 | 9.08 | F 88% | 0.47 | 0.30 | 0.25 | 0.34 |
| 85 | 9.16 | F 81% | 0.30 | 0.04 | 0.21 | 0.19 |
| 86 | 9.30 | F 79% | 0.26 | 0.36 | 0.06 | 0.23 |
| 87 | 9.37 | F 77% | 0.62 | 0.47 | 0.20 | 0.43 |
| 88 | 9.51 | F 77% | 1.02 | 0.34 | −0.03 | 0.44 |
| 89 | 9.61 | F 88% | 0.50 | 0.52 | 0.23 | 0.42 |
| 90 | 9.68 | F 83% | 0.19 | 0.41 | 0.19 | 0.26 |
| 91 | 9.85 | F 80% | 0.72 | 0.93 | 0.37 | 0.67 |
| 92 | 9.95 | F 77% | 0.68 | 0.39 | 0.28 | 0.45 |
| 93 | 10.08 | F 79% | 0.62 | 0.55 | 0.22 | 0.46 |
| 94 | 10.18 | F 75% | 0.58 | 0.61 | 0.13 | 0.44 |
| 95 | 10.30 | F 81% | 0.45 | 0.67 | 0.10 | 0.41 |
| 96 | 10.36 | F 86% | 0.12 | 0.17 | 0.24 | 0.18 |
| 97 | 10.50 | F 80% | 0.22 | 0.60 | 0.05 | 0.29 |
| 98 | 10.80 | F 70% | 0.38 | 0.27 | 0.10 | 0.25 |
| 99 | 11.05 | F 77% | 0.41 | 0.11 | 0.55 | 0.36 |
| 100 | 11.40 | F 74% | 0.13 | 0.54 | 0.26 | 0.31 |
| 101 | 11.43 | F 56% | 0.46 | 0.31 | 0.69 | 0.49 |
| 102 | 12.13 | F 69% | 0.09 | 0.63 | 0.20 | 0.31 |
| 103 | 12.90 | F 95% | −0.06 | 1.00 | 0.39 | 0.44 |
| 104 | 13.10 | F 93% | 0.24 | 0.76 | 0.41 | 0.47 |
| 105 | 13.68 | F 93% | 0.39 | 0.50 | 0.35 | 0.41 |
| 106 | 14.00 | F 93% | 0.34 | 0.31 | 0.43 | 0.36 |
| 107 | 14.46 | F 78% | 0.34 | 0.43 | 0.53 | 0.43 |
| 108 | 14.68 | F 88% | 0.57 | 0.49 | 0.46 | 0.51 |
| 109 | 14.86 | F 90% | 0.38 | 0.43 | 0.35 | 0.39 |
| 110 | 15.15 | F 78% | 0.29 | 1.08 | 0.49 | 0.62 |
| 111 | 15.56 | F 76% | 0.33 | 0.50 | 0.72 | 0.52 |
| 112 | 16.05 | F 70% | 0.38 | 0.42 | 0.26 | 0.35 |
| 113 | 16.15 | F 83% | 0.24 | 0.63 | 0.34 | 0.40 |
| 114 | 16.31 | F 74% | 0.82 | 0.31 | 0.43 | 0.52 |
| 115 | 16.74 | F 77% | 0.57 | 0.55 | 0.25 | 0.46 |
| 116 | 16.94 | F 62% | 1.71 | 0.19 | 0.16 | 0.69 |
| 117 | 17.26 | F 87% | 0.18 | 0.46 | 0.29 | 0.31 |
| 118 | 17.49 | F 80% | 0.19 | 0.64 | 0.25 | 0.36 |
| 119 | 17.91 | F 86% | 0.57 | 0.47 | 0.45 | 0.49 |
| 120 | 18.30 | F 81% | 0.23 | 0.46 | 0.38 | 0.36 |
| 121 | 18.50 | F 82% | 0.35 | 0.60 | 0.28 | 0.41 |
| 122 | 19.05 | F 82% | 0.28 | 0.53 | 0.27 | 0.36 |
| 123 | 19.41 | F 89% | 0.67 | 0.32 | 0.19 | 0.39 |
| 124 | 19.92 | F 84% | 0.25 | 0.30 | 0.15 | 0.23 |
| 125 | 20.49 | F 81% | 0.23 | 0.37 | 0.15 | 0.25 |
| 126 | 20.80 | F 78% | 0.36 | −0.31 | −0.33 | −0.09 |
| 127 | 21.15 | F 85% | 0.09 | 0.08 | 0.05 | 0.07 |
| 128 | 21.36 | F 79% | 0.17 | 0.17 | 0.04 | 0.13 |
| 129 | 21.77 | F 81% | 0.11 | 0.20 | 0.12 | 0.14 |
| 130 | 22.02 | F 80% | 0.15 | 0.06 | 0.14 | 0.12 |
| 131 | 22.44 | F 70% | 0.03 | 0.00 | 0.02 | 0.02 |
| 132 | 22.91 | F 71% | 0.12 | −0.04 | 0.08 | 0.05 |
| 133 | 23.05 | F 73% | −0.04 | 0.08 | 0.02 | 0.02 |
| 134 | 23.16 | F 68% | 0.04 | −0.05 | 0.00 | 0.00 |
| 135 | 23.27 | F 73% | −0.04 | −0.04 | 0.00 | −0.03 |
| 136 | 23.35 | F 69% | −0.02 | 0.08 | 0.07 | 0.04 |
| 137 | 23.86 | F 68% | 0.08 | 0.11 | 0.13 | 0.11 |
| 138 | 24.17 | F 67% | 0.10 | 0.08 | 0.10 | 0.09 |

Over the whole mesh, with the branches numbered by frequency at each wave vector:

| Branch | Range (THz) | Mean γ | Its standard deviation | Heat capacity at 300 K (k) | Mostly |
| --- | --- | --- | --- | --- | --- |
| 1 | 0.13 to 0.89 | 1.23 | 1.53 | 0.999 | F 54% |
| 2 | 0.25 to 1.05 | 0.72 | 0.72 | 0.998 | F 51% |
| 3 | 0.39 to 1.17 | 0.74 | 0.74 | 0.998 | F 55% |
| 4 | 0.99 to 1.28 | 0.71 | 0.47 | 0.997 | F 55% |
| 5 | 1.11 to 1.37 | 0.82 | 0.43 | 0.997 | F 56% |
| 6 | 1.24 to 1.46 | 0.93 | 0.47 | 0.996 | F 54% |
| 7 | 1.35 to 1.53 | 0.89 | 0.37 | 0.996 | F 60% |
| 8 | 1.43 to 1.62 | 0.92 | 0.35 | 0.995 | F 62% |
| 9 | 1.47 to 1.73 | 0.94 | 0.39 | 0.994 | F 62% |
| 10 | 1.57 to 1.81 | 0.79 | 0.43 | 0.994 | F 67% |
| 11 | 1.73 to 1.94 | 0.61 | 0.30 | 0.993 | F 67% |
| 12 | 1.81 to 2.00 | 0.68 | 0.27 | 0.992 | F 68% |
| 13 | 1.93 to 2.09 | 0.79 | 0.26 | 0.991 | F 67% |
| 14 | 2.01 to 2.19 | 0.79 | 0.33 | 0.991 | F 68% |
| 15 | 2.09 to 2.30 | 0.66 | 0.31 | 0.990 | F 67% |
| 16 | 2.17 to 2.45 | 0.74 | 0.28 | 0.989 | F 68% |
| 17 | 2.31 to 2.58 | 0.70 | 0.19 | 0.987 | F 71% |
| 18 | 2.43 to 2.67 | 0.81 | 0.22 | 0.986 | F 76% |
| 19 | 2.54 to 2.74 | 0.82 | 0.23 | 0.985 | F 77% |
| 20 | 2.64 to 2.83 | 0.81 | 0.19 | 0.984 | F 76% |
| 21 | 2.75 to 2.94 | 0.79 | 0.20 | 0.983 | F 78% |
| 22 | 2.82 to 2.99 | 0.77 | 0.27 | 0.982 | F 77% |
| 23 | 2.89 to 3.09 | 0.87 | 0.24 | 0.981 | F 79% |
| 24 | 3.00 to 3.15 | 0.77 | 0.20 | 0.980 | F 80% |
| 25 | 3.08 to 3.23 | 0.86 | 0.25 | 0.979 | F 81% |
| 26 | 3.20 to 3.36 | 0.85 | 0.19 | 0.977 | F 80% |
| 27 | 3.30 to 3.50 | 0.79 | 0.17 | 0.976 | F 80% |
| 28 | 3.37 to 3.56 | 0.83 | 0.18 | 0.975 | F 78% |
| 29 | 3.46 to 3.66 | 0.75 | 0.17 | 0.974 | F 80% |
| 30 | 3.57 to 3.73 | 0.76 | 0.13 | 0.972 | F 78% |
| 31 | 3.69 to 3.85 | 0.73 | 0.16 | 0.970 | F 76% |
| 32 | 3.79 to 3.94 | 0.73 | 0.12 | 0.969 | F 78% |
| 33 | 3.89 to 4.03 | 0.72 | 0.15 | 0.967 | F 79% |
| 34 | 4.00 to 4.14 | 0.62 | 0.15 | 0.966 | F 77% |
| 35 | 4.05 to 4.21 | 0.56 | 0.13 | 0.964 | F 78% |
| 36 | 4.14 to 4.32 | 0.62 | 0.15 | 0.962 | F 78% |
| 37 | 4.26 to 4.44 | 0.66 | 0.13 | 0.961 | F 79% |
| 38 | 4.38 to 4.50 | 0.70 | 0.15 | 0.959 | F 79% |
| 39 | 4.50 to 4.61 | 0.56 | 0.12 | 0.957 | F 81% |
| 40 | 4.57 to 4.70 | 0.57 | 0.12 | 0.955 | F 83% |
| 41 | 4.67 to 4.81 | 0.43 | 0.11 | 0.953 | F 79% |
| 42 | 4.81 to 5.01 | 0.39 | 0.09 | 0.950 | F 84% |
| 43 | 4.95 to 5.07 | 0.28 | 0.10 | 0.948 | F 87% |
| 44 | 5.04 to 5.14 | 0.37 | 0.09 | 0.947 | F 87% |
| 45 | 5.13 to 5.33 | 0.41 | 0.14 | 0.944 | F 84% |
| 46 | 5.21 to 5.41 | 0.36 | 0.12 | 0.942 | F 82% |
| 47 | 5.27 to 5.50 | 0.30 | 0.12 | 0.940 | F 84% |
| 48 | 5.38 to 5.54 | 0.27 | 0.10 | 0.939 | F 83% |
| 49 | 5.52 to 5.62 | 0.41 | 0.13 | 0.936 | F 82% |
| 50 | 5.60 to 5.80 | 0.42 | 0.16 | 0.934 | F 80% |
| 51 | 5.71 to 5.86 | 0.43 | 0.12 | 0.932 | F 81% |
| 52 | 5.82 to 5.94 | 0.28 | 0.09 | 0.929 | F 84% |
| 53 | 5.93 to 6.12 | 0.21 | 0.07 | 0.926 | F 85% |
| 54 | 6.04 to 6.19 | 0.32 | 0.12 | 0.924 | F 84% |
| 55 | 6.16 to 6.28 | 0.29 | 0.13 | 0.921 | F 88% |
| 56 | 6.26 to 6.41 | 0.28 | 0.12 | 0.918 | F 84% |
| 57 | 6.37 to 6.49 | 0.29 | 0.10 | 0.916 | F 83% |
| 58 | 6.44 to 6.62 | 0.12 | 0.07 | 0.914 | F 85% |
| 59 | 6.53 to 6.69 | 0.16 | 0.07 | 0.912 | F 85% |
| 60 | 6.65 to 6.78 | 0.14 | 0.09 | 0.909 | F 84% |
| 61 | 6.75 to 6.89 | 0.20 | 0.06 | 0.906 | F 88% |
| 62 | 6.89 to 7.06 | 0.38 | 0.08 | 0.903 | F 84% |
| 63 | 6.96 to 7.11 | 0.25 | 0.08 | 0.901 | F 82% |
| 64 | 7.00 to 7.24 | 0.26 | 0.06 | 0.898 | F 82% |
| 65 | 7.16 to 7.38 | 0.20 | 0.07 | 0.894 | F 78% |
| 66 | 7.29 to 7.47 | 0.24 | 0.08 | 0.891 | F 81% |
| 67 | 7.44 to 7.54 | 0.26 | 0.07 | 0.888 | F 85% |
| 68 | 7.53 to 7.68 | 0.19 | 0.06 | 0.885 | F 82% |
| 69 | 7.66 to 7.81 | 0.25 | 0.08 | 0.882 | F 83% |
| 70 | 7.77 to 7.89 | 0.13 | 0.06 | 0.879 | F 81% |
| 71 | 7.83 to 7.98 | 0.16 | 0.08 | 0.876 | F 82% |
| 72 | 7.97 to 8.09 | 0.20 | 0.10 | 0.873 | F 83% |
| 73 | 8.04 to 8.17 | 0.23 | 0.10 | 0.871 | F 83% |
| 74 | 8.11 to 8.26 | 0.24 | 0.08 | 0.869 | F 86% |
| 75 | 8.21 to 8.35 | 0.19 | 0.06 | 0.866 | F 84% |
| 76 | 8.27 to 8.41 | 0.23 | 0.06 | 0.864 | F 85% |
| 77 | 8.37 to 8.50 | 0.26 | 0.04 | 0.861 | F 85% |
| 78 | 8.44 to 8.56 | 0.26 | 0.05 | 0.859 | F 86% |
| 79 | 8.51 to 8.65 | 0.26 | 0.06 | 0.857 | F 85% |
| 80 | 8.58 to 8.74 | 0.35 | 0.07 | 0.854 | F 87% |
| 81 | 8.70 to 8.86 | 0.39 | 0.08 | 0.851 | F 85% |
| 82 | 8.83 to 8.98 | 0.42 | 0.06 | 0.847 | F 86% |
| 83 | 8.94 to 9.04 | 0.33 | 0.07 | 0.844 | F 86% |
| 84 | 9.02 to 9.15 | 0.28 | 0.07 | 0.841 | F 83% |
| 85 | 9.11 to 9.23 | 0.31 | 0.05 | 0.838 | F 84% |
| 86 | 9.23 to 9.34 | 0.33 | 0.05 | 0.835 | F 81% |
| 87 | 9.39 to 9.58 | 0.35 | 0.05 | 0.828 | F 79% |
| 88 | 9.49 to 9.65 | 0.36 | 0.08 | 0.826 | F 81% |
| 89 | 9.60 to 9.70 | 0.38 | 0.12 | 0.823 | F 82% |
| 90 | 9.66 to 9.78 | 0.49 | 0.12 | 0.821 | F 81% |
| 91 | 9.74 to 9.90 | 0.55 | 0.10 | 0.818 | F 81% |
| 92 | 9.93 to 10.07 | 0.49 | 0.07 | 0.812 | F 79% |
| 93 | 10.05 to 10.15 | 0.46 | 0.04 | 0.808 | F 79% |
| 94 | 10.12 to 10.20 | 0.43 | 0.05 | 0.806 | F 76% |
| 95 | 10.30 to 10.44 | 0.34 | 0.05 | 0.800 | F 83% |
| 96 | 10.36 to 10.50 | 0.34 | 0.08 | 0.797 | F 82% |
| 97 | 10.50 to 10.71 | 0.27 | 0.03 | 0.790 | F 79% |
| 98 | 10.75 to 10.92 | 0.28 | 0.03 | 0.784 | F 71% |
| 99 | 11.05 to 11.16 | 0.36 | 0.02 | 0.774 | F 73% |
| 100 | 11.36 to 11.44 | 0.23 | 0.04 | 0.764 | F 73% |
| 101 | 11.43 to 11.58 | 0.52 | 0.03 | 0.760 | F 58% |
| 102 | 12.05 to 12.14 | 0.34 | 0.02 | 0.738 | F 69% |
| 103 | 12.89 to 13.12 | 0.46 | 0.01 | 0.706 | F 94% |
| 104 | 13.10 to 13.29 | 0.43 | 0.02 | 0.699 | F 93% |
| 105 | 13.42 to 13.75 | 0.38 | 0.02 | 0.685 | F 92% |
| 106 | 13.96 to 14.14 | 0.38 | 0.02 | 0.668 | F 94% |
| 107 | 14.42 to 14.66 | 0.52 | 0.03 | 0.650 | F 87% |
| 108 | 14.64 to 14.83 | 0.43 | 0.06 | 0.642 | F 84% |
| 109 | 14.82 to 15.14 | 0.42 | 0.05 | 0.634 | F 89% |
| 110 | 15.03 to 15.42 | 0.52 | 0.05 | 0.623 | F 78% |
| 111 | 15.45 to 15.79 | 0.56 | 0.04 | 0.611 | F 78% |
| 112 | 15.66 to 16.22 | 0.52 | 0.09 | 0.598 | F 76% |
| 113 | 15.99 to 16.40 | 0.48 | 0.07 | 0.588 | F 77% |
| 114 | 16.31 to 16.76 | 0.43 | 0.08 | 0.577 | F 78% |
| 115 | 16.65 to 16.94 | 0.45 | 0.06 | 0.565 | F 75% |
| 116 | 16.92 to 17.24 | 0.45 | 0.06 | 0.556 | F 75% |
| 117 | 17.14 to 17.60 | 0.38 | 0.04 | 0.546 | F 81% |
| 118 | 17.39 to 18.00 | 0.36 | 0.04 | 0.532 | F 82% |
| 119 | 17.97 to 18.45 | 0.44 | 0.07 | 0.512 | F 81% |
| 120 | 18.32 to 18.66 | 0.40 | 0.05 | 0.504 | F 80% |
| 121 | 18.50 to 19.18 | 0.38 | 0.03 | 0.494 | F 81% |
| 122 | 18.94 to 19.66 | 0.40 | 0.02 | 0.478 | F 84% |
| 123 | 19.34 to 20.06 | 0.39 | 0.03 | 0.468 | F 82% |
| 124 | 19.91 to 20.24 | 0.23 | 0.04 | 0.451 | F 84% |
| 125 | 20.41 to 20.72 | 0.19 | 0.05 | 0.436 | F 82% |
| 126 | 20.80 to 21.02 | 0.03 | 0.03 | 0.423 | F 83% |
| 127 | 21.14 to 21.34 | 0.08 | 0.02 | 0.414 | F 83% |
| 128 | 21.34 to 21.66 | 0.14 | 0.03 | 0.405 | F 77% |
| 129 | 21.76 to 21.93 | 0.14 | 0.01 | 0.395 | F 82% |
| 130 | 22.03 to 22.37 | 0.09 | 0.02 | 0.384 | F 76% |
| 131 | 22.39 to 22.68 | 0.03 | 0.03 | 0.374 | F 70% |
| 132 | 22.79 to 23.00 | 0.03 | 0.02 | 0.363 | F 70% |
| 133 | 22.99 to 23.14 | 0.01 | 0.02 | 0.358 | F 74% |
| 134 | 23.14 to 23.36 | 0.03 | 0.02 | 0.352 | F 71% |
| 135 | 23.27 to 23.56 | 0.03 | 0.02 | 0.347 | F 68% |
| 136 | 23.37 to 23.88 | 0.06 | 0.02 | 0.339 | F 67% |
| 137 | 23.87 to 24.15 | 0.10 | 0.01 | 0.331 | F 66% |
| 138 | 24.07 to 24.39 | 0.11 | 0.01 | 0.325 | F 67% |

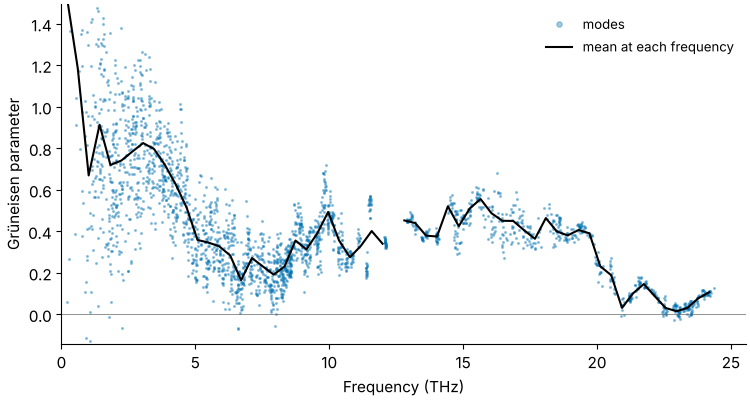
The volume Grüneisen parameters of 2,500 modes of S60 picked at random from the mesh, of which 25 lie outside the plot. A positive one softens as the crystal swells. Modes with a negative one hold 1.1% of the heat capacity at 300 K.

#### Expansion to first order

Warming at a fixed cell builds up a thermal pressure, positive in compression, whose slope with temperature is Σ c·γᵢ/V over the modes, where c is a mode's heat capacity. Letting the cell yield turns that into α = S·Σ c·γ/V. At 300 K, Cv = 2.4198 k per atom and V = 14.656 Å³ per atom, so Cv/V = 2.2796 MPa/K.

| Direction | γ, weighted by heat capacity | Thermal pressure's slope (MPa/K) | α (10⁻⁶/K) |
| --- | --- | --- | --- |
| xx | 0.655 | 1.493 | 21.30 |
| yy | 0.333 | 0.758 | 5.54 |
| zz | 0.431 | 0.983 | 21.44 |
| yz | −0.063 | −0.144 | −12.08 |
| xz | 0.032 | 0.074 | 24.79 |
| xy | 0.083 | 0.190 | 7.47 |

The first three add up to a volume coefficient of 48.3×10⁻⁶/K, and the shears are engineering strains. The tensor's principal values are 0.1, 14.3, 33.9×10⁻⁶/K. Zero-point motion alone swells the static cell by 0.80% in volume. The heat capacity at constant pressure adds T·V·α·C·α, which is 0.0198 k per atom at 300 K.

| T (K) | γ = αBV/Cv | α along a (10⁻⁶/K) | along b | along c | α volume | Volume over the static one (%) | Cp (J/(K mol of atoms)) |
| --- | --- | --- | --- | --- | --- | --- | --- |
| 30 | 0.826 | 5.15 | −2.40 | 5.86 | 11.26 | 0.817 | 2.408 |
| 40 | 0.768 | 7.05 | −2.19 | 7.84 | 15.80 | 0.830 | 3.634 |
| 50 | 0.714 | 8.77 | −1.82 | 9.30 | 19.63 | 0.848 | 4.861 |
| 75 | 0.611 | 12.17 | −0.77 | 11.73 | 26.92 | 0.907 | 7.794 |
| 100 | 0.549 | 14.55 | 0.26 | 13.35 | 32.15 | 0.981 | 10.355 |
| 125 | 0.512 | 16.28 | 1.21 | 14.53 | 36.10 | 1.067 | 12.486 |
| 150 | 0.487 | 17.58 | 2.05 | 15.43 | 39.17 | 1.161 | 14.250 |
| 200 | 0.456 | 19.41 | 3.35 | 16.67 | 43.55 | 1.369 | 16.958 |
| 250 | 0.436 | 20.61 | 4.25 | 17.45 | 46.38 | 1.594 | 18.888 |
| 300 | 0.423 | 21.41 | 4.86 | 17.96 | 48.28 | 1.831 | 20.284 |
| 350 | 0.415 | 21.98 | 5.29 | 18.30 | 49.59 | 2.076 | 21.311 |
| 400 | 0.408 | 22.39 | 5.60 | 18.54 | 50.52 | 2.326 | 22.079 |
| 450 | 0.404 | 22.69 | 5.82 | 18.71 | 51.21 | 2.581 | 22.667 |
| 500 | 0.400 | 22.91 | 5.99 | 18.84 | 51.72 | 2.838 | 23.125 |
| 600 | 0.395 | 23.22 | 6.22 | 19.02 | 52.42 | 3.359 | 23.786 |
| 700 | 0.392 | 23.42 | 6.36 | 19.13 | 52.86 | 3.885 | 24.236 |
| 800 | 0.390 | 23.55 | 6.46 | 19.20 | 53.15 | 4.416 | 24.562 |
| 900 | 0.389 | 23.64 | 6.53 | 19.25 | 53.36 | 4.948 | 24.813 |

Under 30 K the mesh is too coarse for the few modes that count. By 1000 K the strain from warming has passed 1.7% in the mean or 3% in one direction, and a theory of first order gives no value.

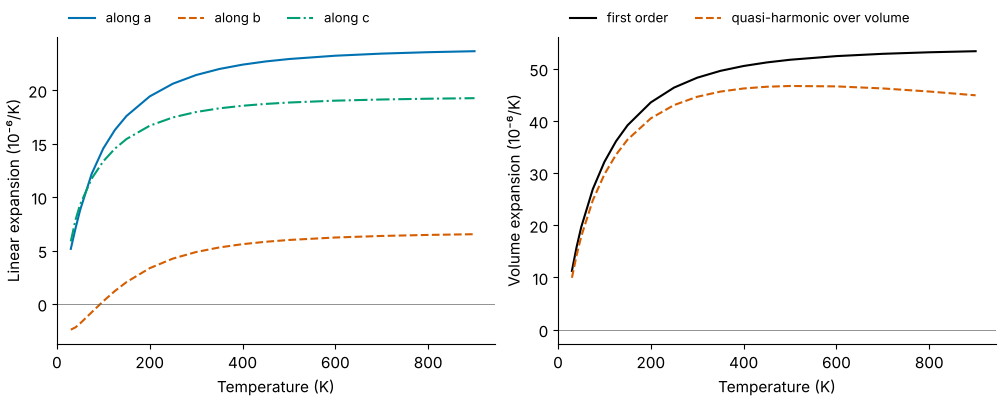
The coefficients of thermal expansion of S60, along the conventional cell's axes to first order (left) and of its volume (right). The first-order curves end before the strain from warming passes 1.7% in the mean or 3% in one direction. The quasi-harmonic curve ends where its least free energy leaves the volumes in the fit, or at 1,000 K.

#### The quasi-harmonic approximation over volume

At each of these volumes the cell's shape and the atoms were relaxed in the static potential, and the phonons were calculated again. Energies are in meV per atom, the static one being measured from the static minimum.

| Change (%) | Volume (Å³/atom) | Static energy | Static pressure (GPa) | Lowest mode (THz) | Mean (THz) | Phonons' free energy at 0 K | 300 K | 600 K | 900 K | In the fit |
| --- | --- | --- | --- | --- | --- | --- | --- | --- | --- | --- |
| −3.5 | 14.143 | 1.21 | 0.779 | 0.17 | 9.351 | 58.01 | 19.34 | −83.71 | −224.27 | yes |
| −2.0 | 14.362 | 0.38 | 0.429 | 0.15 | 9.311 | 57.76 | 18.77 | −84.76 | −225.80 | yes |
| −1.0 | 14.509 | 0.09 | 0.207 | 0.15 | 9.287 | 57.61 | 18.47 | −85.30 | −226.60 | yes |
| 0.0 | 14.656 | 0.00 | 0.000 | 0.10 | 9.262 | 57.46 | 18.13 | −85.94 | −227.54 | yes |
| 1.0 | 14.802 | 0.09 | −0.193 | 0.09 | 9.239 | 57.32 | 17.81 | −86.50 | −228.37 | yes |
| 2.0 | 14.949 | 0.35 | −0.372 | 0.11 | 9.217 | 57.18 | 17.49 | −87.10 | −229.26 | yes |
| 3.5 | 15.169 | 1.03 | −0.617 | 0.06 | 9.188 | 57.00 | 17.10 | −87.81 | −230.30 | yes |
| 5.0 | 15.388 | 2.03 | −0.838 | 0.07 | 9.158 | 56.81 | 16.66 | −88.62 | −231.49 | yes |
| 7.0 | 15.682 | 3.81 | −1.095 | 0.01 | 9.122 | 56.59 | 16.15 | −89.56 | −232.87 | no |
| 9.5 | 16.048 | 6.63 | −1.367 | 0.02i | 9.082 | 56.34 | 15.58 | −90.60 | −234.39 | no |

Modes that are imaginary or under 0.1 THz are left out of the sums, and take their entropy with them. So the fit uses the longest run of volumes round the static one in which a real lowest mode keeps a third of its frequency, the share that is left out changes by under 0.05%, the cell relaxed, and the results lie on smooth curves.

The static energy is fitted by a third-order Birch–Murnaghan curve, which gives the calculated pressures within 0.02 GPa, and the phonons' free energy by a parabola, which misses it at 300 K by at most 0.025 meV per atom. Their sum F is least at the equilibrium volume. There B = V·∂²F/∂V², α = (∂s/∂V)/B with s the entropy, and Cp = Cv + T·V·B·α².

| T (K) | Volume (Å³/atom) | B (GPa) | α volume (10⁻⁶/K) | The same to first order | Cp (J/(K mol of atoms)) |
| --- | --- | --- | --- | --- | --- |
| 0 | 14.7724 | 19.7 | 0.0 | 0.0 | 0.000 |
| 50 | 14.7780 | 19.7 | 17.8 | 19.6 | 4.881 |
| 75 | 14.7861 | 19.6 | 24.8 | 26.9 | 7.813 |
| 100 | 14.7960 | 19.6 | 29.8 | 32.1 | 10.371 |
| 125 | 14.8079 | 19.6 | 33.5 | 36.1 | 12.499 |
| 150 | 14.8210 | 19.5 | 36.4 | 39.2 | 14.258 |
| 200 | 14.8496 | 19.5 | 40.5 | 43.5 | 16.954 |
| 250 | 14.8804 | 19.4 | 43.0 | 46.4 | 18.870 |
| 300 | 14.9131 | 19.3 | 44.6 | 48.3 | 20.251 |
| 350 | 14.9471 | 19.2 | 45.6 | 49.6 | 21.261 |
| 400 | 14.9813 | 19.2 | 46.2 | 50.5 | 22.012 |
| 450 | 15.0162 | 19.1 | 46.5 | 51.2 | 22.582 |
| 500 | 15.0511 | 19.0 | 46.7 | 51.7 | 23.022 |
| 600 | 15.1218 | 18.9 | 46.6 | 52.4 | 23.646 |
| 700 | 15.1922 | 18.9 | 46.2 | 52.9 | 24.056 |
| 800 | 15.2619 | 18.8 | 45.6 | 53.2 | 24.341 |
| 900 | 15.3314 | 18.8 | 44.9 | 53.4 | 24.547 |

By 1000 K the least free energy has left the volumes in the fit, and no value is given.

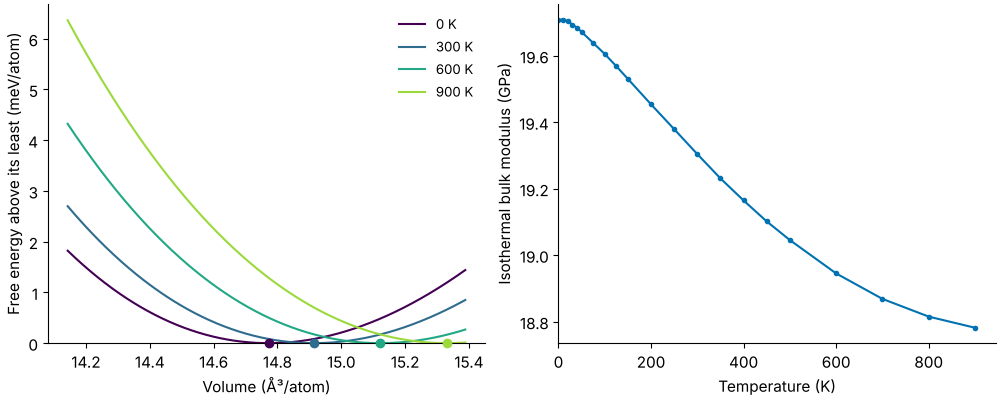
The fitted quasi-harmonic free energy of S60 against volume, each curve measured from its own lowest value, with a dot on each minimum that lies inside the range (left). The bulk modulus is the curvature at the minimum (right).

#### Error bars

The first-order calculation was repeated with a supercell of 1196 atoms, a mesh of 6×6×4 and strains of ±1.0%. Its lowest mode is 0.34i THz. At 300 K the two runs give the following.

| Run | α along a (10⁻⁶/K) | along b | along c | α volume | γ = αBV/Cv | Static B (GPa) | Cp (J/(K mol of atoms)) | Entropy (J/(K mol of atoms)) |
| --- | --- | --- | --- | --- | --- | --- | --- | --- |
| Main | 21.41 | 4.86 | 17.96 | 48.28 | 0.42 | 19.99 | 20.28 | 25.15 |
| Repeated | 21.57 | 5.94 | 17.67 | 49.07 | 0.43 | 20.01 | 20.28 | 25.14 |

The fit over volume was repeated without an outer volume.

| Fit | B (GPa) | α volume (10⁻⁶/K) |
| --- | --- | --- |
| All volumes | 19.30 | 44.63 |
| Without the smallest | 19.05 | 45.13 |
| Without the largest | 19.65 | 42.88 |

| Value | Source | Arithmetic | Change |
| --- | --- | --- | --- |
| Volume expansion, first order (10⁻⁶/K) | supercell, mesh and strain | 49.07 − 48.28 | 0.79 |
| Volume expansion, first order (10⁻⁶/K) | the two theories | 44.63 − 48.28 | −3.65 |
| Volume expansion, quasi-harmonic over volume (10⁻⁶/K) | the two theories | 48.28 − 44.63 | 3.65 |
| Volume expansion, quasi-harmonic over volume (10⁻⁶/K) | the fit's range | 42.88 − 44.63 | −1.75 |
| Grüneisen parameter, αBV/Cv | supercell, mesh and strain | 0.43 − 0.42 | 0.01 |
| Grüneisen parameter, αBV/Cv | the two theories | −3.65 × 0.0088, which is BV/Cv in 10⁶ K | −0.03 |
| Cp (J/(K mol of atoms)) | supercell, mesh and strain | 20.28 − 20.28 | 0.00 |
| Cp (J/(K mol of atoms)) | the expansion's bar | 2 × 3.73/48.28 × 0.16, which is Cp − Cv | 0.02 |
| Vibrational entropy (J/(K mol of atoms)) | supercell, mesh and strain | 25.14 − 25.15 | −0.01 |
| Static bulk modulus (GPa) | supercell, mesh and strain | 20.01 − 19.99 | 0.02 |
| Bulk modulus, quasi-harmonic over volume (GPa) | the fit's range | 19.65 − 19.30 | 0.35 |

A value's bar is the root of the sum of the squares of its changes, and at least one in the last place that is printed.

### The polymorph's values

| At 300 K | Value | Error bar | The bar covers |
| --- | --- | --- | --- |
| Volume expansion, first order (10⁻⁶/K) | 48.3 | ±3.7 | supercell, mesh and strain; the two theories |
| Volume expansion, quasi-harmonic over volume (10⁻⁶/K) | 44.6 | ±4.0 | the two theories; the fit's range |
| Grüneisen parameter, αBV/Cv | 0.42 | ±0.03 | supercell, mesh and strain; the two theories |
| Cp (J/(K mol of atoms)) | 20.28 | ±0.02 | supercell, mesh and strain; the expansion's bar |
| Vibrational entropy (J/(K mol of atoms)) | 25.15 | ±0.01 | supercell, mesh and strain |
| Static bulk modulus (GPa) | 20.0 | ±0.1 | supercell, mesh and strain |
| Bulk modulus, quasi-harmonic over volume (GPa) | 19.3 | ±0.3 | the fit's range |
| Cp (J/(g K)) | 0.613 | ±0.001 | supercell, mesh and strain; the expansion's bar |
| Debye temperature of the hot limit, from the mean square frequency (K) | 700 | not calculated | nothing |

The linear expansion of S60 at 300 K, to first order and in 10⁻⁶/K, is:

| Run | Along a | Along b | Along c | Least principal value | Middle | Greatest |
| --- | --- | --- | --- | --- | --- | --- |
| Main | 21.4 | 4.9 | 18.0 | 0.1 | 14.3 | 33.9 |
| Repeated with other settings | 21.6 | 5.9 | 17.7 | 1.5 | 13.4 | 34.2 |

As a test, six supercells were drawn from the harmonic phonons' own distribution of displacements, with zero-point motion. This is the rms force that the harmonic constants miss in them, as a share of the whole, at the first of 100, 300 and 600 K where it passes 40%. The test's supercell is smaller than the phonons', and has harmonic constants of its own. A large share need not shift an element's mean frequency much.

| T (K) | All atoms of S60 | F | Ti | Co | Sb | Yb | Au |
| --- | --- | --- | --- | --- | --- | --- | --- |
| 600 | 52% | 56% | 45% | 48% | 46% | 40% | 52% |

No bar covers anharmonicity beyond the quasi-harmonic level or the functional's error. With the force constants interpolated between the supercell's own wave vectors, S60 has imaginary modes down to 0.17i THz, which are left out of any sum that meets them. At q = (0, 1/8, 1/8) in the conventional cell's reciprocal axes, interpolation gives 0.17i THz, and a supercell that holds that wave vector gives 0.30 THz. So that mode is an artefact of the interpolation. The potential has no spins, so magnetic order, its heat capacity and its coupling to the lattice are left out. In S60 52% of the rms force at 600 K isn't harmonic, so its values at that temperature and above are rough. No separate long-range electric term is added to the phonons, so the splitting of longitudinal from transverse optical modes is missing at Γ and rough near it. Values above room temperature assume that the phase survives.

The route over volume fits a parabola to the phonons' free energy and entropy. On the same volumes, other polynomials give:

| T (K) | Fit | Volume expansion (10⁻⁶/K) | Bulk modulus (GPa) |
| --- | --- | --- | --- |
| 900 | Parabola, as above | 44.9 | 18.8 |
| 900 | Cubic | 55.9 | 15.7 |
| 900 | Quartic | 67.5 | 13.3 |

So these quasi-harmonic values hang on the fit's order, which no bar covers. The higher orders also follow the noise more, so they don't replace the parabola's.

## Inelastic neutron scattering of polymorph S60

The phonons here are calculated in the learned interatomic potential that was used for the structure search.

A neutron that creates a phonon loses that phonon's energy, so the scattering at each momentum transfer Q maps the spectrum. For one mode of angular frequency ω and eigenvector e, the strength is |Σ b·exp(−Q·U·Q/2)·(Q·e)/√m|²·(n + 1)·ħ/(2ω). Σ runs over the primitive cell's N atoms, b is the natural element's coherent scattering length in pymatgen's table, U the atom's mean square displacement, m its mass and n the mode's occupation. The dynamical matrix is taken at Q with the atoms' positions in its phases, so e already holds the phase factor through which the atoms interfere. S(Q, E) is the sum of the strengths in an energy bin, averaged over the directions of Q, and divided by N and by the bin's width. Modes under 0.1 THz are left out.

### Polymorph S60

The phonons are the learned potential's, from a supercell of 2990 atoms. In each of 40 shells of Q, 0.25 1/Å thick, 100 vectors were drawn at random. The table gives S(Q, E) in thousandths of fm² per meV and atom, averaged over ranges of Q in 1/Å. Empty rows are skipped. Below the optical modes the scattering comes from few of the vectors, and is the least sure. Warming fills the low modes, but its thermal factor also weakens every one-phonon line, so the warm spectrum can lie under the cold one at high energies.

| Energy (meV) | 20 K, Q 0 to 2 | 20 K, Q 2 to 4 | 20 K, Q 4 to 6 | 20 K, Q 6 to 8 | 20 K, Q 8 to 10 | 300 K, Q 2 to 10 |
| --- | --- | --- | --- | --- | --- | --- |
| 0.0 to 2.6 | 1.2 | 27.1 | 51.6 | 107.6 | 135.3 | 311.4 |
| 2.6 to 5.2 | 3.5 | 64.8 | 156.9 | 256.0 | 369.3 | 449.7 |
| 5.2 to 7.9 | 4.0 | 69.1 | 168.3 | 264.5 | 352.0 | 314.7 |
| 7.9 to 10.5 | 2.4 | 46.7 | 113.8 | 180.0 | 250.2 | 170.4 |
| 10.5 to 13.1 | 2.5 | 46.6 | 111.3 | 181.7 | 245.8 | 139.5 |
| 13.1 to 15.7 | 2.1 | 33.0 | 79.3 | 135.5 | 182.5 | 88.5 |
| 15.7 to 18.4 | 2.2 | 29.5 | 69.8 | 117.9 | 157.7 | 72.3 |
| 18.4 to 21.0 | 2.1 | 23.7 | 55.9 | 91.1 | 125.4 | 49.2 |
| 21.0 to 23.6 | 2.4 | 21.2 | 51.5 | 87.3 | 122.5 | 42.7 |
| 23.6 to 26.2 | 2.0 | 17.3 | 42.8 | 72.1 | 99.2 | 33.7 |
| 26.2 to 28.8 | 2.5 | 17.4 | 42.2 | 69.6 | 100.1 | 30.9 |
| 28.8 to 31.5 | 2.4 | 13.8 | 34.6 | 59.5 | 82.1 | 24.6 |
| 31.5 to 34.1 | 3.0 | 13.8 | 34.2 | 61.3 | 82.1 | 22.2 |
| 34.1 to 36.7 | 3.6 | 14.5 | 36.1 | 63.1 | 88.5 | 23.0 |
| 36.7 to 39.3 | 2.8 | 9.8 | 25.1 | 45.3 | 63.6 | 18.0 |
| 39.3 to 42.0 | 3.1 | 11.0 | 28.6 | 50.7 | 74.1 | 20.8 |
| 42.0 to 44.6 | 1.8 | 6.2 | 16.4 | 28.6 | 42.9 | 11.5 |
| 44.6 to 47.2 | 0.9 | 3.6 | 9.4 | 16.6 | 23.9 | 6.7 |
| 47.2 to 49.8 | 0.3 | 1.3 | 3.4 | 5.9 | 8.5 | 2.4 |
| 49.8 to 52.4 | 0.3 | 1.3 | 3.1 | 5.3 | 7.7 | 2.2 |
| 52.4 to 55.1 | 0.3 | 2.9 | 7.8 | 13.2 | 19.6 | 5.6 |
| 55.1 to 57.7 | 0.1 | 1.5 | 3.6 | 6.5 | 9.0 | 2.6 |
| 57.7 to 60.3 | 0.2 | 2.5 | 6.3 | 11.7 | 16.3 | 4.8 |
| 60.3 to 62.9 | 0.3 | 3.2 | 8.0 | 14.4 | 20.2 | 5.7 |
| 62.9 to 65.6 | 0.3 | 2.1 | 5.4 | 10.7 | 13.9 | 4.0 |
| 65.6 to 68.2 | 0.3 | 2.1 | 5.4 | 9.7 | 13.1 | 3.7 |
| 68.2 to 70.8 | 0.3 | 2.2 | 5.5 | 10.2 | 13.4 | 3.9 |
| 70.8 to 73.4 | 0.3 | 1.7 | 4.5 | 8.3 | 10.6 | 3.0 |
| 73.4 to 76.0 | 0.2 | 1.3 | 3.4 | 6.1 | 8.5 | 2.3 |
| 76.0 to 78.7 | 0.4 | 1.9 | 4.6 | 8.9 | 12.1 | 3.2 |
| 78.7 to 81.3 | 0.4 | 1.5 | 4.2 | 7.4 | 10.5 | 2.7 |
| 81.3 to 83.9 | 0.3 | 1.0 | 2.6 | 5.4 | 7.7 | 2.0 |
| 83.9 to 86.5 | 0.2 | 1.0 | 2.7 | 4.7 | 6.7 | 1.5 |
| 86.5 to 89.2 | 0.4 | 1.9 | 5.1 | 8.1 | 12.6 | 2.3 |
| 89.2 to 91.8 | 0.3 | 1.4 | 3.5 | 6.2 | 9.4 | 1.9 |
| 91.8 to 94.4 | 0.2 | 1.1 | 3.0 | 4.8 | 6.8 | 1.5 |
| 94.4 to 97.0 | 0.4 | 2.1 | 6.0 | 9.9 | 15.1 | 3.0 |
| 97.0 to 99.6 | 0.2 | 1.4 | 4.0 | 6.8 | 9.3 | 2.1 |
| 99.6 to 102.3 | 0.1 | 0.6 | 1.6 | 2.7 | 3.8 | 0.8 |

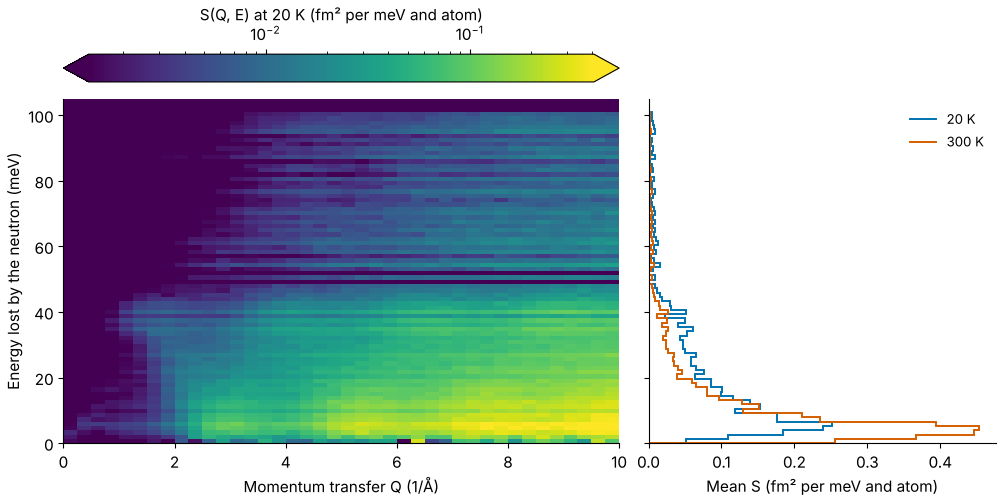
The coherent one-phonon scattering by a powder of S60 at 20 K (left, on a logarithmic scale), and its mean over Q from 2 to 10 1/Å at two temperatures (right). The speckle comes from sampling 100 vectors in each shell of Q.

These are the peaks of the mean spectrum at 20 K. A peak is a bin, 1.31 meV wide, that stands over three combined standard errors above the dip between it and any higher one. The search starts after the first bin that lies wholly above 0.1 THz, and at most the ten highest are listed.

| Energy (meV) | THz | S (fm² per meV and atom) | Standard error of S over ten batches of directions |
| --- | --- | --- | --- |
| 5.9 | 1.43 | 0.2509 | ±0.0020 |
| 11.1 | 2.69 | 0.1533 | ±0.0013 |
| 21.6 | 5.23 | 0.0755 | ±0.0012 |
| 26.9 | 6.50 | 0.0649 | ±0.0009 |
| 34.7 | 8.40 | 0.0613 | ±0.0007 |
| 37.4 | 9.04 | 0.0498 | ±0.0004 |
| 40.0 | 9.67 | 0.0517 | ±0.0004 |
| 54.4 | 13.16 | 0.0159 | ±0.0003 |
| 58.3 | 14.11 | 0.0106 | ±0.0003 |
| 61.0 | 14.74 | 0.0125 | ±0.0003 |

### Limits

As a test, six supercells were drawn from the harmonic phonons' own distribution of displacements, with zero-point motion. This is the rms force that the harmonic constants miss in them, as a share of the whole, at the first of 100, 300 and 600 K where it passes 40%. The test's supercell is smaller than the phonons', and has harmonic constants of its own. A large share need not shift an element's mean frequency much.

| T (K) | All atoms of S60 | F | Ti | Co | Sb | Yb | Au |
| --- | --- | --- | --- | --- | --- | --- | --- |
| 600 | 52% | 56% | 45% | 48% | 46% | 40% | 52% |

The bars cover the sampling alone. Incoherent scattering, absorption, scattering by several phonons and the modes' widths are left out, as is which Q and E an instrument can reach. With the force constants interpolated between the supercell's own wave vectors, S60 has imaginary modes down to 0.17i THz, which are left out of any sum that meets them. At q = (0, 1/8, 1/8) in the conventional cell's reciprocal axes, interpolation gives 0.17i THz, and a supercell that holds that wave vector gives 0.30 THz. So that mode is an artefact of the interpolation. In S60 52% of the rms force at 600 K isn't harmonic, so its values at that temperature and above are rough. No separate long-range electric term is added to the phonons, so the splitting of longitudinal from transverse optical modes is missing at Γ and rough near it. The potential has no spins, and magnetic scattering is left out.

## Powder patterns and thermal motion of polymorph S60

DFT here is VASP in r²SCAN+rVV10.

The phonons here are calculated in the learned interatomic potential that was used for the structure search.

A powder pattern is how a laboratory would recognise the phase. The lines' places follow from the cell by Bragg's law, λ = 2d sin θ, and their strengths from the structure factor F = Σ f·exp(−2π² g·U·g)·exp(2πi g·r), summed over the atoms. Here g is the reciprocal vector of length 1/d, r an atom's place, U its tensor of mean square displacements, and f its scattering strength. For X-rays f starts at the atomic number and falls with sin θ/λ, and for neutrons it's a fixed length, which doesn't grow with the atomic number. Both come from standard tables for neutral, natural atoms. The wavelength is set to λ = 1.5406 Å (copper Kα₁) throughout.

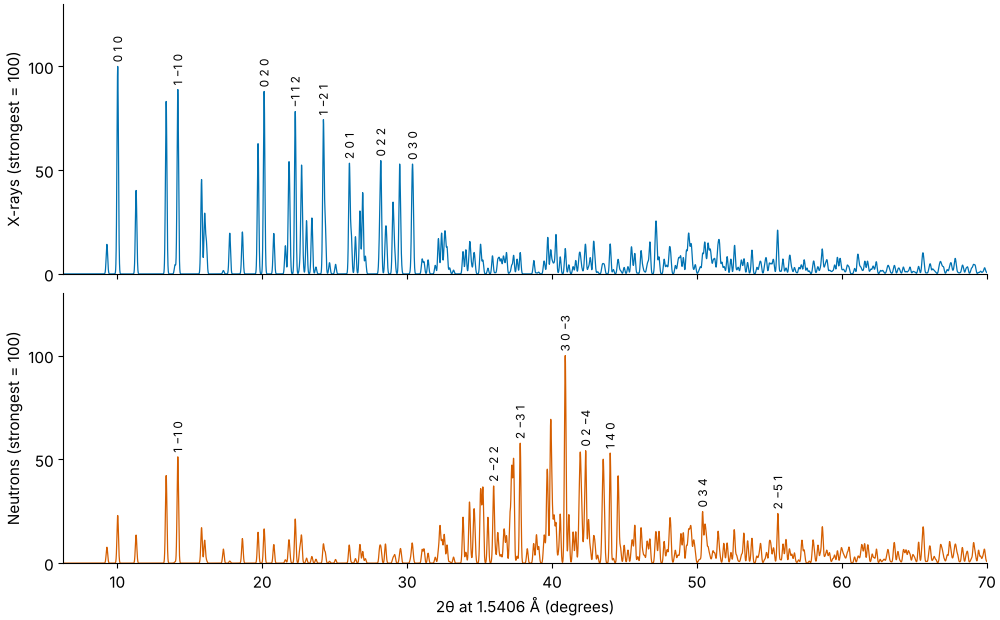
The calculated powder pattern of S60, for X-rays (top) and neutrons (bottom). Lines are given a full width of 0.12°, and some strong peaks are labelled, in the conventional cell of S60, by the reflection that adds the most at their top.

### Polymorph S60

DFT's static cell, in P1, has a = 7.928, b = 8.856 and c = 9.596 Å, with α = 91.2°, β = 99.8° and γ = 96.8°. The thermal strain comes from the learned potential's phonons in twelve strained cells. To first order it is the elastic compliance times Σ E·γ/V, where E is a mode's energy with its zero-point part, γ its Grüneisen tensor and V the volume. At 300 K that gives 0.81%, 0.27% and 0.63% along a, b and c. The cell then has a = 7.992, b = 8.880 and c = 9.657 Å, with α = 91.4°, β = 99.5° and γ = 96.7°, which is 1.8% larger in volume. The fractional coordinates are left as DFT's.

#### Thermal motion

An atom of mass m has U = Σ E·e·e*/(m·ω²), averaged over the mesh's wave vectors and summed over the branches, where E is a mode's energy with its zero-point part and e the atom's part of its eigenvector. These come from the learned potential's harmonic phonons, on a mesh of 8×8×6. A finite mesh misses a little of the longest waves' motion. At 300 K the distinct sites have the following, in Å², with B = 8π²U for the mean.

| Element and Wyckoff letter | x | y | z | Least U | Middle | Greatest | Mean U | B |
| --- | --- | --- | --- | --- | --- | --- | --- | --- |
| F a | 0.5265 | 0.5131 | 0.0723 | 0.0163 | 0.0247 | 0.0373 | 0.0261 | 2.06 |
| F a | 0.5023 | 0.0031 | 0.7520 | 0.0138 | 0.0274 | 0.0360 | 0.0258 | 2.03 |
| F a | 0.1920 | 0.3826 | 0.1304 | 0.0170 | 0.0378 | 0.0406 | 0.0318 | 2.51 |
| F a | 0.5571 | 0.0171 | 0.3948 | 0.0120 | 0.0201 | 0.0275 | 0.0198 | 1.57 |
| F a | 0.2588 | 0.9467 | 0.4712 | 0.0124 | 0.0209 | 0.0385 | 0.0240 | 1.89 |
| F a | 0.1745 | 0.1371 | 0.6972 | 0.0131 | 0.0246 | 0.0547 | 0.0308 | 2.43 |
| F a | 0.2957 | 0.3820 | 0.8571 | 0.0113 | 0.0225 | 0.0344 | 0.0227 | 1.80 |
| F a | 0.9170 | 0.9413 | 0.2130 | 0.0116 | 0.0201 | 0.0296 | 0.0204 | 1.61 |
| F a | 0.5510 | 0.7746 | 0.9333 | 0.0111 | 0.0215 | 0.0322 | 0.0216 | 1.70 |
| F a | 0.5620 | 0.1952 | 0.9952 | 0.0121 | 0.0227 | 0.0338 | 0.0229 | 1.80 |
| F a | 0.1445 | 0.2093 | 0.3672 | 0.0148 | 0.0341 | 0.0482 | 0.0324 | 2.56 |
| F a | 0.1153 | 0.6248 | 0.2551 | 0.0191 | 0.0529 | 0.0618 | 0.0446 | 3.52 |
| F a | 0.9952 | 0.4401 | 0.8822 | 0.0145 | 0.0227 | 0.0230 | 0.0201 | 1.59 |
| F a | 0.6957 | 0.7707 | 0.3425 | 0.0139 | 0.0258 | 0.0396 | 0.0265 | 2.09 |
| F a | 0.2522 | 0.0053 | 0.2068 | 0.0130 | 0.0172 | 0.0428 | 0.0244 | 1.92 |
| F a | 0.4729 | 0.5597 | 0.4288 | 0.0221 | 0.0455 | 0.0881 | 0.0519 | 4.10 |
| F a | 0.9519 | 0.6816 | 0.5197 | 0.0161 | 0.0321 | 0.0408 | 0.0297 | 2.34 |
| F a | 0.0802 | 0.1639 | 0.9374 | 0.0113 | 0.0246 | 0.0307 | 0.0222 | 1.75 |
| F a | 0.7412 | 0.4522 | 0.6078 | 0.0160 | 0.0355 | 0.0773 | 0.0430 | 3.39 |
| F a | 0.5945 | 0.5168 | 0.8139 | 0.0148 | 0.0354 | 0.0901 | 0.0468 | 3.69 |
| F a | 0.7507 | 0.4894 | 0.3337 | 0.0126 | 0.0315 | 0.0377 | 0.0273 | 2.15 |
| F a | 0.0112 | 0.8481 | 0.8023 | 0.0125 | 0.0175 | 0.0405 | 0.0235 | 1.85 |
| F a | 0.8547 | 0.4186 | 0.1013 | 0.0111 | 0.0308 | 0.0450 | 0.0290 | 2.29 |
| F a | 0.4445 | 0.2237 | 0.5399 | 0.0160 | 0.0368 | 0.0461 | 0.0330 | 2.60 |
| F a | 0.7796 | 0.1915 | 0.2658 | 0.0136 | 0.0178 | 0.0319 | 0.0211 | 1.67 |
| F a | 0.0711 | 0.3941 | 0.6196 | 0.0194 | 0.0362 | 0.0502 | 0.0353 | 2.78 |
| F a | 0.2515 | 0.6394 | 0.0070 | 0.0123 | 0.0206 | 0.0382 | 0.0237 | 1.87 |
| F a | 0.5861 | 0.9529 | 0.1428 | 0.0127 | 0.0170 | 0.0283 | 0.0193 | 1.53 |
| F a | 0.3142 | 0.9537 | 0.9481 | 0.0096 | 0.0210 | 0.0298 | 0.0201 | 1.59 |
| F a | 0.2997 | 0.6552 | 0.7424 | 0.0224 | 0.0279 | 0.0574 | 0.0359 | 2.84 |
| F a | 0.8398 | 0.1859 | 0.7137 | 0.0175 | 0.0375 | 0.0472 | 0.0341 | 2.69 |
| F a | 0.8914 | 0.0119 | 0.4810 | 0.0133 | 0.0277 | 0.0326 | 0.0245 | 1.94 |
| F a | 0.9475 | 0.7035 | 0.0238 | 0.0116 | 0.0220 | 0.0359 | 0.0231 | 1.83 |
| F a | 0.4581 | 0.2593 | 0.2683 | 0.0115 | 0.0212 | 0.0429 | 0.0252 | 1.99 |
| F a | 0.6764 | 0.7612 | 0.6206 | 0.0156 | 0.0396 | 0.0828 | 0.0460 | 3.63 |
| F a | 0.7859 | 0.0018 | 0.9518 | 0.0096 | 0.0193 | 0.0303 | 0.0197 | 1.56 |
| Ti a | 0.0654 | 0.5304 | 0.0883 | 0.0116 | 0.0141 | 0.0226 | 0.0161 | 1.27 |
| Ti a | 0.3374 | 0.1296 | 0.3823 | 0.0096 | 0.0159 | 0.0199 | 0.0151 | 1.20 |
| Ti a | 0.4250 | 0.5720 | 0.8877 | 0.0103 | 0.0150 | 0.0221 | 0.0158 | 1.25 |
| Ti a | 0.5478 | 0.9931 | 0.9358 | 0.0088 | 0.0113 | 0.0140 | 0.0114 | 0.90 |
| Ti a | 0.7527 | 0.9937 | 0.3160 | 0.0109 | 0.0116 | 0.0144 | 0.0123 | 0.97 |
| Ti a | 0.0472 | 0.2815 | 0.7645 | 0.0106 | 0.0188 | 0.0230 | 0.0174 | 1.38 |
| Co a | 0.6370 | 0.3473 | 0.1641 | 0.0093 | 0.0133 | 0.0176 | 0.0134 | 1.06 |
| Sb a | 0.7093 | 0.6132 | 0.4895 | 0.0130 | 0.0170 | 0.0269 | 0.0190 | 1.50 |
| Yb a | 0.0548 | 0.9410 | 0.0204 | 0.0087 | 0.0111 | 0.0126 | 0.0108 | 0.85 |
| Au a | 0.1399 | 0.8925 | 0.6418 | 0.0112 | 0.0128 | 0.0231 | 0.0157 | 1.24 |

| T (K) | Mean U of F | Mean U of Ti | Mean U of Co | Mean U of Sb | Mean U of Yb | Mean U of Au |
| --- | --- | --- | --- | --- | --- | --- |
| 0 | 0.0052 | 0.0020 | 0.0020 | 0.0017 | 0.0012 | 0.0015 |
| 100 | 0.0110 | 0.0054 | 0.0050 | 0.0066 | 0.0038 | 0.0054 |
| 200 | 0.0196 | 0.0100 | 0.0091 | 0.0127 | 0.0073 | 0.0105 |
| 300 | 0.0286 | 0.0147 | 0.0134 | 0.0190 | 0.0108 | 0.0157 |
| 400 | 0.0377 | 0.0194 | 0.0177 | 0.0252 | 0.0143 | 0.0209 |
| 600 | 0.0561 | 0.0290 | 0.0265 | 0.0378 | 0.0215 | 0.0313 |
| 900 | 0.0839 | 0.0434 | 0.0396 | 0.0566 | 0.0322 | 0.0469 |

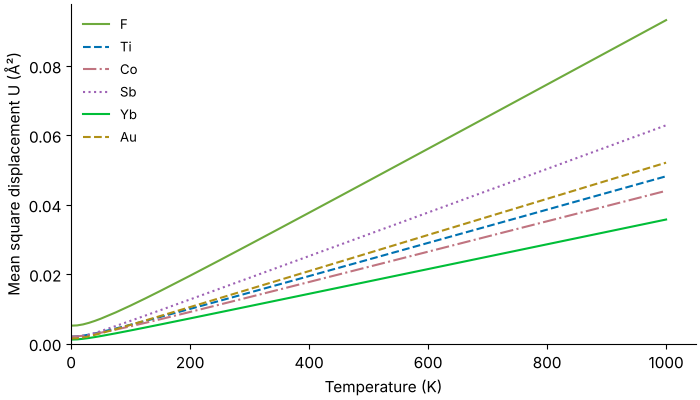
The harmonic mean square displacement along one direction in S60, averaged over directions and over each element's atoms. What remains at 0 K is zero-point motion.

#### The strongest X-ray line, worked through

For 0 1 0, d = 8.8111 Å, so 2θ = 10.03° and sin θ/λ = 0.0567 per Å. Each element's sum is over its atoms in the calculated cell of 46, and holds their phases and thermal factors.

| Element | f (electrons) | Sum, real part | Imaginary part |
| --- | --- | --- | --- |
| F | 8.76 | 0.772 | 1.005 |
| Ti | 20.96 | 0.604 | 0.994 |
| Co | 26.16 | −0.573 | 0.817 |
| Sb | 49.63 | −0.755 | −0.651 |
| Yb | 68.43 | 0.930 | −0.361 |
| Au | 77.65 | 0.778 | −0.623 |

Adding f times each sum gives |F| = 106.0 electrons. The line's strength is |F|² times the number of equivalent reflections, 2, times the Lorentz and polarisation factor (1 + cos²2θ)/(sin²θ·cos θ) = 258.7. Neutrons have the same form without the factor 1 + cos²2θ.

#### Lines

From 2θ = 3.1° to 70°, 521 distinct reflections reach 1% of the strongest for X-rays or for neutrons. These are the 150 strongest. Reflections that overlap are listed apart.

| h k l | d (Å) | 2θ (°) | Equivalents | X-ray F (electrons) | X-ray strength (strongest = 100) | Neutron F (fm) | Neutron strength (strongest = 100) |
| --- | --- | --- | --- | --- | --- | --- | --- |
| 0 0 1 | 9.5161 | 9.29 | 2 | 37.0 | 14.3 | 8.9 | 13.0 |
| 0 1 0 | 8.8111 | 10.03 | 2 | 106.0 | 100.0 | 16.5 | 38.8 |
| 1 0 0 | 7.8246 | 11.30 | 2 | 75.8 | 40.2 | 14.3 | 22.9 |
| 1 0 −1 | 6.6151 | 13.37 | 2 | 104.0 | 53.8 | 21.1 | 35.6 |
| 0 1 −1 | 6.6139 | 13.38 | 2 | 76.8 | 29.3 | 21.1 | 35.8 |
| 1 −1 0 | 6.2418 | 14.18 | 2 | 141.9 | 88.9 | 34.8 | 86.7 |
| 1 0 1 | 5.5989 | 15.82 | 2 | 113.4 | 45.5 | 22.4 | 28.9 |
| 1 1 0 | 5.5249 | 16.03 | 2 | 90.7 | 28.3 | 18.2 | 18.6 |
| −1 1 1 | 5.4842 | 16.15 | 2 | 65.6 | 14.6 | 6.3 | 2.2 |
| 1 1 −1 | 5.1153 | 17.32 | 2 | 23.7 | 1.7 | 15.4 | 11.4 |
| 1 −1 1 | 4.9894 | 17.76 | 2 | 84.0 | 19.6 | 6.0 | 1.7 |
| 0 0 2 | 4.7581 | 18.63 | 2 | 89.5 | 20.2 | 21.9 | 20.0 |
| 1 1 1 | 4.4996 | 19.71 | 2 | 167.1 | 62.8 | 25.9 | 25.1 |
| 1 0 −2 | 4.4084 | 20.13 | 2 | 140.7 | 42.6 | 15.0 | 8.0 |
| 0 2 0 | 4.4056 | 20.14 | 2 | 146.4 | 46.1 | 23.6 | 20.0 |
| 0 1 −2 | 4.2669 | 20.80 | 2 | 98.4 | 19.5 | 21.2 | 15.1 |
| 0 1 2 | 4.1107 | 21.60 | 2 | 85.5 | 13.6 | 9.4 | 2.7 |
| 0 2 −1 | 4.0676 | 21.83 | 2 | 143.5 | 37.5 | 21.9 | 14.7 |
| 1 −2 0 | 4.0568 | 21.89 | 2 | 119.8 | 26.0 | 15.4 | 7.3 |
| −1 1 2 | 3.9868 | 22.28 | 2 | 211.8 | 78.3 | 34.9 | 35.9 |
| 0 2 1 | 3.9317 | 22.60 | 2 | 45.1 | 3.5 | 19.6 | 11.0 |
| 2 0 0 | 3.9123 | 22.71 | 2 | 169.9 | 48.4 | 27.8 | 21.9 |
| 2 0 −1 | 3.8539 | 23.06 | 2 | 125.7 | 25.6 | 12.2 | 4.1 |
| −1 2 1 | 3.7958 | 23.42 | 2 | 93.3 | 13.7 | 11.6 | 3.6 |
| 1 0 2 | 3.7918 | 23.44 | 2 | 94.8 | 14.1 | 8.6 | 2.0 |
| −2 1 1 | 3.6717 | 24.22 | 2 | 87.9 | 11.3 | 11.5 | 3.3 |
| 1 −2 1 | 3.6711 | 24.22 | 2 | 205.4 | 61.8 | 21.9 | 12.0 |
| 1 2 0 | 3.6527 | 24.35 | 2 | 129.0 | 24.1 | 18.6 | 8.6 |
| 2 1 0 | 3.4238 | 26.00 | 2 | 101.9 | 13.1 | 24.1 | 12.7 |
| 2 0 1 | 3.4214 | 26.02 | 2 | 178.5 | 40.1 | 10.0 | 2.2 |
| 2 1 −1 | 3.4052 | 26.15 | 2 | 121.5 | 18.4 | 5.3 | 0.6 |
| 1 1 2 | 3.3690 | 26.43 | 2 | 121.3 | 17.9 | 13.2 | 3.7 |
| 2 −1 1 | 3.3306 | 26.74 | 2 | 159.7 | 30.3 | 27.0 | 15.2 |
| 2 0 −2 | 3.3076 | 26.93 | 2 | 169.1 | 33.5 | 19.1 | 7.5 |
| 0 2 2 | 3.1631 | 28.19 | 2 | 209.3 | 46.6 | 20.7 | 8.1 |
| 1 0 −3 | 3.1289 | 28.50 | 2 | 121.4 | 15.3 | 29.0 | 15.5 |
| 2 −2 0 | 3.1209 | 28.58 | 2 | 120.4 | 15.0 | 4.5 | 0.4 |
| 1 2 −2 | 3.0741 | 29.02 | 2 | 181.0 | 32.7 | 14.8 | 3.9 |
| 0 1 −3 | 3.0279 | 29.48 | 2 | 199.4 | 38.4 | 8.4 | 1.2 |
| 2 1 −2 | 3.0254 | 29.50 | 2 | 117.3 | 13.3 | 17.0 | 5.0 |
| 0 1 3 | 2.9430 | 30.35 | 2 | 163.7 | 24.3 | 22.2 | 8.0 |
| 0 3 0 | 2.9370 | 30.41 | 2 | 184.0 | 30.6 | 16.9 | 4.6 |
| 2 −2 1 | 2.8792 | 31.04 | 2 | 90.1 | 7.0 | 26.2 | 10.8 |
| 1 −3 0 | 2.8675 | 31.17 | 2 | 81.0 | 5.6 | 26.9 | 11.3 |
| 1 0 3 | 2.7811 | 32.16 | 2 | 145.0 | 16.9 | 25.1 | 9.3 |
| 0 3 1 | 2.7718 | 32.27 | 2 | 47.8 | 1.8 | 44.6 | 29.0 |
| 2 2 0 | 2.7624 | 32.38 | 2 | 127.1 | 12.8 | 7.8 | 0.9 |
| −1 3 1 | 2.7595 | 32.42 | 2 | 46.5 | 1.7 | 31.4 | 14.2 |
| 1 2 2 | 2.7480 | 32.56 | 2 | 110.9 | 9.6 | 39.3 | 22.1 |
| −2 2 2 | 2.7421 | 32.63 | 2 | 144.2 | 16.2 | 13.9 | 2.8 |
| 1 −3 1 | 2.7318 | 32.76 | 2 | 126.1 | 12.3 | 32.2 | 14.7 |
| 1 3 0 | 2.6454 | 33.86 | 2 | 122.5 | 10.7 | 53.0 | 37.4 |
| −2 1 3 | 2.6122 | 34.30 | 2 | 106.5 | 7.9 | 55.3 | 39.7 |
| 1 1 3 | 2.5914 | 34.58 | 2 | 75.6 | 3.9 | 38.9 | 19.4 |
| 3 −1 0 | 2.5886 | 34.62 | 2 | 88.4 | 5.3 | 40.6 | 21.0 |
| 2 1 2 | 2.5846 | 34.68 | 2 | 75.1 | 3.8 | 35.8 | 16.3 |
| 2 2 −2 | 2.5577 | 35.06 | 2 | 115.3 | 8.8 | 32.0 | 12.8 |
| −1 2 3 | 2.5569 | 35.07 | 2 | 72.4 | 3.5 | 53.8 | 36.1 |
| 0 3 −2 | 2.5506 | 35.16 | 2 | 43.9 | 1.3 | 34.9 | 15.1 |
| 2 1 −3 | 2.5453 | 35.23 | 2 | 86.3 | 4.9 | 33.8 | 14.1 |
| 1 2 −3 | 2.5451 | 35.24 | 2 | 41.9 | 1.2 | 58.2 | 41.9 |
| 0 2 3 | 2.5215 | 35.58 | 2 | 65.7 | 2.8 | 55.4 | 37.3 |
| 2 −2 2 | 2.4947 | 35.97 | 2 | 21.7 | 0.3 | 71.5 | 60.8 |
| −1 3 2 | 2.4760 | 36.25 | 2 | 100.0 | 6.2 | 45.3 | 24.1 |
| 3 1 −1 | 2.4476 | 36.69 | 2 | 32.0 | 0.6 | 38.2 | 16.8 |
| 1 −3 2 | 2.4364 | 36.86 | 2 | 89.1 | 4.7 | 35.5 | 14.3 |
| 3 1 0 | 2.4216 | 37.09 | 2 | 33.4 | 0.7 | 57.1 | 36.7 |
| 3 0 1 | 2.4139 | 37.22 | 2 | 54.0 | 1.7 | 48.9 | 26.7 |
| 1 3 −2 | 2.4137 | 37.22 | 2 | 62.5 | 2.3 | 65.5 | 48.1 |
| 3 −1 1 | 2.4057 | 37.35 | 2 | 123.5 | 8.8 | 85.9 | 82.1 |
| 2 −3 1 | 2.3777 | 37.81 | 2 | 109.6 | 6.8 | 87.5 | 83.3 |
| −2 2 3 | 2.3486 | 38.29 | 2 | 9.1 | 0.0 | 33.3 | 11.8 |
| 0 1 −4 | 2.3230 | 38.73 | 2 | 34.6 | 0.6 | 36.7 | 14.0 |
| 1 1 −4 | 2.3119 | 38.93 | 2 | 31.2 | 0.5 | 47.2 | 23.0 |
| −1 1 4 | 2.3032 | 39.08 | 2 | 40.6 | 0.9 | 36.0 | 13.3 |
| 2 0 3 | 2.2830 | 39.44 | 2 | 96.8 | 4.8 | 38.8 | 15.1 |
| −2 3 2 | 2.2796 | 39.50 | 2 | 69.1 | 2.4 | 34.8 | 12.1 |
| 0 1 4 | 2.2715 | 39.65 | 2 | 65.0 | 2.1 | 70.8 | 50.0 |
| 1 2 3 | 2.2687 | 39.70 | 2 | 103.7 | 5.4 | 40.7 | 16.5 |
| 2 −1 3 | 2.2677 | 39.72 | 2 | 149.9 | 11.3 | 50.4 | 25.3 |
| 3 1 1 | 2.2576 | 39.90 | 2 | 144.2 | 10.4 | 100.7 | 100.0 |
| 2 2 −3 | 2.2536 | 39.97 | 2 | 77.9 | 3.0 | 64.4 | 40.8 |
| 2 2 2 | 2.2498 | 40.04 | 2 | 90.1 | 4.0 | 44.8 | 19.6 |
| −3 2 2 | 2.2444 | 40.15 | 2 | 92.1 | 4.2 | 59.8 | 34.9 |
| 3 −2 1 | 2.2376 | 40.27 | 2 | 196.2 | 18.8 | 56.8 | 31.3 |
| 1 3 2 | 2.2222 | 40.56 | 2 | 92.0 | 4.1 | 54.3 | 28.3 |
| 2 3 0 | 2.2220 | 40.57 | 2 | 92.6 | 4.1 | 34.4 | 11.3 |
| 3 0 −3 | 2.2050 | 40.89 | 2 | 91.6 | 4.0 | 87.8 | 72.8 |
| 0 3 −3 | 2.2046 | 40.90 | 2 | 69.5 | 2.3 | 40.0 | 15.1 |
| 2 0 −4 | 2.2042 | 40.91 | 2 | 66.4 | 2.1 | 61.3 | 35.4 |
| 0 4 0 | 2.2028 | 40.94 | 2 | 100.3 | 4.8 | 77.9 | 57.3 |
| 1 −4 0 | 2.1914 | 41.16 | 2 | 97.0 | 4.4 | 65.0 | 39.5 |
| −3 1 3 | 2.1765 | 41.45 | 2 | 70.3 | 2.3 | 49.6 | 22.7 |
| 0 4 −1 | 2.1674 | 41.64 | 2 | 119.4 | 6.5 | 52.8 | 25.5 |
| 2 1 3 | 2.1565 | 41.86 | 2 | 121.4 | 6.6 | 41.9 | 15.9 |
| 3 2 −1 | 2.1559 | 41.87 | 2 | 26.5 | 0.3 | 39.6 | 14.2 |
| 2 −3 2 | 2.1523 | 41.94 | 2 | 67.5 | 2.0 | 72.2 | 47.0 |
| 1 −1 4 | 2.1507 | 41.98 | 2 | 59.7 | 1.6 | 53.9 | 26.1 |
| −1 3 3 | 2.1467 | 42.06 | 2 | 71.1 | 2.2 | 60.0 | 32.4 |
| 1 3 −3 | 2.1362 | 42.27 | 2 | 103.0 | 4.7 | 40.1 | 14.3 |
| 0 2 −4 | 2.1335 | 42.33 | 2 | 88.1 | 3.4 | 78.5 | 54.8 |
| 3 2 0 | 2.1330 | 42.34 | 2 | 65.2 | 1.9 | 40.0 | 14.2 |
| 2 1 −4 | 2.1246 | 42.52 | 2 | 44.2 | 0.8 | 59.8 | 31.5 |
| 1 −3 3 | 2.1082 | 42.86 | 2 | 167.5 | 11.9 | 28.9 | 7.3 |
| 3 −3 0 | 2.0806 | 43.46 | 2 | 88.0 | 3.2 | 53.0 | 23.8 |
| −3 3 1 | 2.0776 | 43.52 | 2 | 56.8 | 1.3 | 55.5 | 26.0 |
| 1 1 4 | 2.0771 | 43.54 | 2 | 62.6 | 1.6 | 72.3 | 44.2 |
| 3 2 −2 | 2.0736 | 43.61 | 2 | 93.3 | 3.6 | 52.9 | 23.6 |
| 1 4 0 | 2.0558 | 44.01 | 2 | 169.1 | 11.5 | 93.5 | 72.6 |
| 0 2 4 | 2.0554 | 44.02 | 2 | 87.0 | 3.0 | 45.8 | 17.4 |
| −2 3 3 | 2.0337 | 44.51 | 2 | 48.2 | 0.9 | 36.6 | 10.9 |
| −3 2 3 | 2.0316 | 44.56 | 2 | 113.8 | 5.0 | 86.5 | 60.8 |
| 3 2 1 | 2.0140 | 44.97 | 2 | 88.6 | 3.0 | 41.1 | 13.5 |
| 3 −3 1 | 1.9904 | 45.54 | 2 | 71.4 | 1.9 | 40.4 | 12.8 |
| 4 0 −1 | 1.9831 | 45.71 | 2 | 112.7 | 4.7 | 57.4 | 25.6 |
| 0 4 2 | 1.9658 | 46.14 | 2 | 135.9 | 6.7 | 56.2 | 24.1 |
| 2 3 −3 | 1.9418 | 46.74 | 2 | 148.8 | 7.8 | 40.6 | 12.3 |
| −4 1 2 | 1.9240 | 47.20 | 2 | 212.1 | 15.4 | 44.7 | 14.7 |
| 3 2 −3 | 1.9171 | 47.38 | 2 | 148.5 | 7.5 | 58.8 | 25.3 |
| −3 1 4 | 1.9039 | 47.73 | 2 | 136.7 | 6.2 | 46.3 | 15.5 |
| 0 3 −4 | 1.8903 | 48.10 | 2 | 112.5 | 4.2 | 47.7 | 16.2 |
| 4 1 −1 | 1.8889 | 48.13 | 2 | 102.3 | 3.4 | 41.7 | 12.4 |
| 1 1 −5 | 1.8868 | 48.19 | 2 | 147.5 | 7.1 | 54.7 | 21.2 |
| 1 3 −4 | 1.8610 | 48.90 | 2 | 31.2 | 0.3 | 41.2 | 11.8 |
| 4 0 1 | 1.8554 | 49.06 | 2 | 158.1 | 7.8 | 59.6 | 24.5 |
| 3 3 0 | 1.8416 | 49.45 | 2 | 168.8 | 8.8 | 40.7 | 11.2 |
| 3 −3 2 | 1.8382 | 49.55 | 2 | 98.0 | 2.9 | 42.1 | 12.0 |
| −4 2 2 | 1.8358 | 49.62 | 2 | 145.4 | 6.5 | 45.3 | 13.9 |
| 1 4 2 | 1.8308 | 49.76 | 2 | 58.6 | 1.0 | 48.1 | 15.6 |
| 0 3 4 | 1.8096 | 50.39 | 2 | 128.2 | 4.9 | 74.8 | 36.8 |
| 2 −2 4 | 1.8047 | 50.53 | 2 | 109.1 | 3.5 | 44.7 | 13.1 |
| −2 1 5 | 1.8040 | 50.55 | 2 | 152.9 | 6.9 | 46.3 | 14.0 |
| 1 4 −3 | 1.7970 | 50.76 | 2 | 216.9 | 13.7 | 42.2 | 11.6 |
| 1 2 −5 | 1.7740 | 51.47 | 2 | 156.6 | 6.9 | 48.5 | 15.0 |
| 0 5 0 | 1.7622 | 51.84 | 2 | 79.4 | 1.7 | 46.2 | 13.4 |
| −1 2 5 | 1.7545 | 52.08 | 2 | 172.6 | 8.2 | 49.7 | 15.4 |
| 4 −1 2 | 1.7194 | 53.23 | 2 | 89.0 | 2.1 | 48.4 | 14.1 |
| 4 2 0 | 1.7119 | 53.48 | 2 | 131.0 | 4.4 | 46.9 | 13.2 |
| 4 2 −2 | 1.7026 | 53.80 | 2 | 210.4 | 11.3 | 56.6 | 19.0 |
| 2 4 −3 | 1.6683 | 55.00 | 2 | 94.0 | 2.1 | 43.8 | 10.9 |
| −1 5 2 | 1.6521 | 55.58 | 2 | 86.1 | 1.8 | 45.0 | 11.4 |
| 2 −5 1 | 1.6515 | 55.61 | 2 | 118.4 | 3.3 | 50.3 | 14.2 |
| 3 −4 2 | 1.6366 | 56.15 | 2 | 52.9 | 0.6 | 45.2 | 11.3 |
| −3 2 5 | 1.5889 | 58.00 | 2 | 91.4 | 1.8 | 51.2 | 13.7 |
| −2 4 4 | 1.5801 | 58.35 | 2 | 117.1 | 2.9 | 51.0 | 13.5 |
| 1 −3 5 | 1.5726 | 58.66 | 2 | 93.1 | 1.8 | 48.8 | 12.3 |
| 3 4 −3 | 1.5049 | 61.58 | 2 | 153.1 | 4.4 | 52.4 | 13.2 |
| −3 5 3 | 1.4280 | 65.29 | 2 | 72.1 | 0.9 | 53.6 | 12.7 |
| −2 6 1 | 1.4216 | 65.62 | 2 | 128.3 | 2.7 | 53.0 | 12.3 |
| −5 2 4 | 1.3880 | 67.42 | 2 | 116.1 | 2.1 | 58.5 | 14.4 |

### Limits

As a test, six supercells were drawn from the harmonic phonons' own distribution of displacements, with zero-point motion. This is the rms force that the harmonic constants miss in them, as a share of the whole, at the first of 100, 300 and 600 K where it passes 40%. The test's supercell is smaller than the phonons', and has harmonic constants of its own. A large share need not shift an element's mean frequency much.

| T (K) | All atoms of S60 | F | Ti | Co | Sb | Yb | Au |
| --- | --- | --- | --- | --- | --- | --- | --- |
| 600 | 52% | 56% | 45% | 48% | 46% | 40% | 52% |

Texture, absorption, anomalous scattering and diffuse scattering are left out. The neutron pattern is the nuclei's alone, with no magnetic lines. With the force constants interpolated between the supercell's own wave vectors, S60 has imaginary modes down to 0.17i THz, which are left out of any sum that meets them. At q = (0, 1/8, 1/8) in the conventional cell's reciprocal axes, interpolation gives 0.17i THz, and a supercell that holds that wave vector gives 0.30 THz. So that mode is an artefact of the interpolation. In S60 52% of the rms force at 600 K isn't harmonic, so its values at that temperature and above are rough. No separate long-range electric term is added to the phonons, so the splitting of longitudinal from transverse optical modes is missing at Γ and rough near it. Fluorescence from Co would raise the background at this wavelength (copper Kα₁).

DFT did not finish relaxing S60, so its peaks' angles, and their shifts in the learned potential's cell, are for a cell that isn't at DFT's minimum.

## Local structure and the atoms' vibrations of polymorph S60

The phonons here are calculated in the learned interatomic potential that was used for the structure search.

Total scattering and X-ray absorption fine structure see distances between atoms, blurred by vibration. Neighbours tend to move together, so the blur is less than their separate motions would give. For two atoms joined by the unit vector d, the mean square relative displacement is σ² = d·U₁·d + d·U₂·d − 2⟨(d·u₁)(d·u₂)⟩, where U is an atom's own mean square displacement and the last term is summed over all the phonons with their phases.

### Polymorph S60

The phonons are the learned potential's, from a supercell of 2990 atoms and a mesh of 8×8×6 wave vectors. Distances are those of its static structure, with no thermal expansion.

#### Near contacts

Each row is a set of contacts that symmetry makes equal, in the first shell of its two elements. Two elements are listed if their shortest distance is within 1.25 times the larger of their nearest-neighbour distances. A shell ends at the widest gap in their distances that begins within 1.35 times the shortest. σ² is in Å². The last column is the share of the two atoms' separate motion at 300 K that their moving together removes.

| Pair | Length (Å) | In the primitive cell | σ² at 20 K | σ² at 100 K | σ² at 200 K | σ² at 300 K | σ² at 450 K | σ² at 600 K | Correlation |
| --- | --- | --- | --- | --- | --- | --- | --- | --- | --- |
| Ti–F | 1.726 | 1 | 0.0016 | 0.0016 | 0.0016 | 0.0017 | 0.0019 | 0.0022 | 95% |
| Ti–F | 1.733 | 1 | 0.0016 | 0.0016 | 0.0017 | 0.0018 | 0.0020 | 0.0023 | 94% |
| Ti–F | 1.736 | 1 | 0.0016 | 0.0016 | 0.0017 | 0.0017 | 0.0020 | 0.0023 | 95% |
| Ti–F | 1.737 | 1 | 0.0016 | 0.0016 | 0.0016 | 0.0017 | 0.0020 | 0.0023 | 95% |
| Ti–F | 1.738 | 1 | 0.0016 | 0.0016 | 0.0017 | 0.0018 | 0.0020 | 0.0023 | 95% |
| Ti–F | 1.740 | 1 | 0.0016 | 0.0016 | 0.0017 | 0.0017 | 0.0020 | 0.0023 | 95% |
| Ti–F | 1.743 | 1 | 0.0017 | 0.0017 | 0.0017 | 0.0018 | 0.0021 | 0.0024 | 95% |
| Ti–F | 1.745 | 1 | 0.0017 | 0.0017 | 0.0017 | 0.0018 | 0.0020 | 0.0024 | 95% |
| Ti–F | 1.749 | 1 | 0.0017 | 0.0017 | 0.0017 | 0.0018 | 0.0021 | 0.0025 | 93% |
| Ti–F | 1.780 | 1 | 0.0019 | 0.0019 | 0.0020 | 0.0022 | 0.0026 | 0.0031 | 95% |
| Ti–F | 1.809 | 1 | 0.0020 | 0.0020 | 0.0021 | 0.0023 | 0.0027 | 0.0033 | 92% |
| Ti–F | 1.833 | 1 | 0.0021 | 0.0021 | 0.0022 | 0.0025 | 0.0030 | 0.0037 | 90% |
| Ti–F | 1.848 | 1 | 0.0021 | 0.0021 | 0.0022 | 0.0025 | 0.0030 | 0.0037 | 91% |
| Ti–F | 1.854 | 1 | 0.0022 | 0.0023 | 0.0024 | 0.0028 | 0.0034 | 0.0042 | 88% |
| Ti–F | 1.863 | 1 | 0.0023 | 0.0023 | 0.0024 | 0.0028 | 0.0035 | 0.0043 | 88% |
| Ti–F | 1.864 | 1 | 0.0022 | 0.0023 | 0.0024 | 0.0028 | 0.0035 | 0.0043 | 85% |
| Ti–F | 1.866 | 1 | 0.0023 | 0.0023 | 0.0025 | 0.0028 | 0.0036 | 0.0044 | 85% |
| Ti–F | 1.869 | 1 | 0.0023 | 0.0023 | 0.0025 | 0.0029 | 0.0036 | 0.0045 | 87% |
| Ti–F | 1.871 | 1 | 0.0022 | 0.0023 | 0.0024 | 0.0027 | 0.0034 | 0.0041 | 89% |
| Ti–F | 1.882 | 1 | 0.0024 | 0.0025 | 0.0027 | 0.0031 | 0.0039 | 0.0048 | 91% |
| Ti–F | 1.909 | 1 | 0.0025 | 0.0026 | 0.0028 | 0.0033 | 0.0042 | 0.0052 | 89% |
| Ti–F | 1.912 | 1 | 0.0024 | 0.0025 | 0.0027 | 0.0031 | 0.0039 | 0.0049 | 93% |
| Ti–F | 1.930 | 1 | 0.0026 | 0.0027 | 0.0030 | 0.0036 | 0.0046 | 0.0058 | 86% |
| Ti–F | 1.930 | 1 | 0.0025 | 0.0026 | 0.0029 | 0.0034 | 0.0044 | 0.0055 | 87% |
| Ti–F | 1.934 | 1 | 0.0026 | 0.0027 | 0.0030 | 0.0036 | 0.0047 | 0.0059 | 86% |
| Ti–F | 1.940 | 1 | 0.0026 | 0.0027 | 0.0030 | 0.0035 | 0.0045 | 0.0057 | 89% |
| Ti–F | 1.941 | 1 | 0.0026 | 0.0027 | 0.0031 | 0.0037 | 0.0048 | 0.0060 | 84% |
| Ti–F | 1.963 | 1 | 0.0027 | 0.0027 | 0.0030 | 0.0035 | 0.0046 | 0.0058 | 90% |
| Ti–F | 1.973 | 1 | 0.0027 | 0.0028 | 0.0032 | 0.0038 | 0.0049 | 0.0062 | 88% |
| Ti–F | 1.980 | 1 | 0.0028 | 0.0028 | 0.0032 | 0.0039 | 0.0051 | 0.0064 | 91% |
| Ti–F | 1.994 | 1 | 0.0029 | 0.0030 | 0.0035 | 0.0042 | 0.0056 | 0.0071 | 85% |
| Ti–F | 1.999 | 1 | 0.0028 | 0.0030 | 0.0035 | 0.0043 | 0.0058 | 0.0073 | 85% |
| Ti–F | 2.043 | 1 | 0.0033 | 0.0034 | 0.0042 | 0.0053 | 0.0072 | 0.0092 | 83% |
| Ti–F | 2.064 | 1 | 0.0034 | 0.0036 | 0.0045 | 0.0058 | 0.0080 | 0.0102 | 85% |
| Ti–F | 2.068 | 1 | 0.0032 | 0.0035 | 0.0043 | 0.0055 | 0.0075 | 0.0097 | 85% |
| Ti–F | 2.082 | 1 | 0.0034 | 0.0037 | 0.0048 | 0.0062 | 0.0085 | 0.0110 | 81% |
| Co–F | 1.966 | 1 | 0.0029 | 0.0030 | 0.0035 | 0.0044 | 0.0059 | 0.0075 | 86% |
| Co–F | 1.988 | 1 | 0.0028 | 0.0030 | 0.0037 | 0.0046 | 0.0062 | 0.0079 | 81% |
| Co–F | 1.995 | 1 | 0.0029 | 0.0031 | 0.0038 | 0.0048 | 0.0065 | 0.0083 | 79% |
| Co–F | 2.073 | 1 | 0.0035 | 0.0040 | 0.0053 | 0.0069 | 0.0097 | 0.0126 | 78% |
| Co–F | 2.081 | 1 | 0.0034 | 0.0038 | 0.0051 | 0.0067 | 0.0094 | 0.0122 | 76% |
| Co–F | 2.089 | 1 | 0.0038 | 0.0043 | 0.0058 | 0.0077 | 0.0109 | 0.0142 | 72% |
| Sb–F | 1.835 | 1 | 0.0014 | 0.0014 | 0.0014 | 0.0015 | 0.0018 | 0.0021 | 96% |
| Sb–F | 1.846 | 1 | 0.0015 | 0.0015 | 0.0015 | 0.0016 | 0.0018 | 0.0022 | 97% |
| Sb–F | 1.850 | 1 | 0.0015 | 0.0015 | 0.0015 | 0.0016 | 0.0019 | 0.0022 | 95% |
| Sb–F | 1.898 | 1 | 0.0018 | 0.0018 | 0.0019 | 0.0021 | 0.0026 | 0.0032 | 96% |
| Sb–F | 1.902 | 1 | 0.0017 | 0.0017 | 0.0018 | 0.0020 | 0.0024 | 0.0029 | 94% |
| Sb–F | 1.982 | 1 | 0.0021 | 0.0022 | 0.0024 | 0.0029 | 0.0037 | 0.0046 | 91% |
| Yb–F | 2.122 | 1 | 0.0024 | 0.0025 | 0.0029 | 0.0036 | 0.0048 | 0.0061 | 85% |
| Yb–F | 2.144 | 1 | 0.0026 | 0.0027 | 0.0032 | 0.0039 | 0.0053 | 0.0068 | 83% |
| Yb–F | 2.165 | 1 | 0.0026 | 0.0028 | 0.0034 | 0.0043 | 0.0058 | 0.0075 | 83% |
| Yb–F | 2.179 | 1 | 0.0027 | 0.0029 | 0.0036 | 0.0045 | 0.0062 | 0.0080 | 81% |
| Yb–F | 2.239 | 1 | 0.0029 | 0.0033 | 0.0045 | 0.0060 | 0.0084 | 0.0109 | 74% |
| Yb–F | 2.267 | 1 | 0.0029 | 0.0036 | 0.0050 | 0.0068 | 0.0095 | 0.0124 | 65% |
| Yb–F | 2.310 | 1 | 0.0033 | 0.0042 | 0.0061 | 0.0084 | 0.0120 | 0.0157 | 65% |
| Au–F | 1.999 | 1 | 0.0020 | 0.0020 | 0.0022 | 0.0026 | 0.0033 | 0.0042 | 90% |
| Au–F | 2.045 | 1 | 0.0022 | 0.0023 | 0.0027 | 0.0033 | 0.0044 | 0.0055 | 87% |
| Au–F | 2.174 | 1 | 0.0028 | 0.0031 | 0.0041 | 0.0053 | 0.0073 | 0.0095 | 80% |
| Au–F | 2.389 | 1 | 0.0043 | 0.0068 | 0.0113 | 0.0161 | 0.0235 | 0.0311 | 44% |

Where a shell is narrow, a measurement sees its thermal σ² and the static variance of its lengths added together. By kind, and split at any gap of over 0.2 Å, these are:

| Pair | Contacts in the primitive cell | Mean length (Å) | Static variance (Å²) | Thermal σ² at 20 K (Å²) | At 300 K | Range of lengths (Å) | Range of σ² at 300 K |
| --- | --- | --- | --- | --- | --- | --- | --- |
| Ti–F | 36 | 1.879 | 0.0113 | 0.0023 | 0.0031 | 1.726 to 2.082 | 0.0017 to 0.0062 |
| Co–F | 6 | 2.032 | 0.0025 | 0.0032 | 0.0059 | 1.966 to 2.089 | 0.0044 to 0.0077 |
| Sb–F | 6 | 1.885 | 0.0025 | 0.0017 | 0.0019 | 1.835 to 1.982 | 0.0015 to 0.0029 |
| Yb–F | 7 | 2.204 | 0.0041 | 0.0028 | 0.0054 | 2.122 to 2.310 | 0.0036 to 0.0084 |
| Au–F from 2.00 Å | 3 | 2.073 | 0.0055 | 0.0023 | 0.0037 | 1.999 to 2.174 | 0.0026 to 0.0053 |
| Au–F from 2.39 Å | 1 | 2.389 | 0.0000 | 0.0043 | 0.0161 | 2.389 to 2.389 | 0.0161 to 0.0161 |

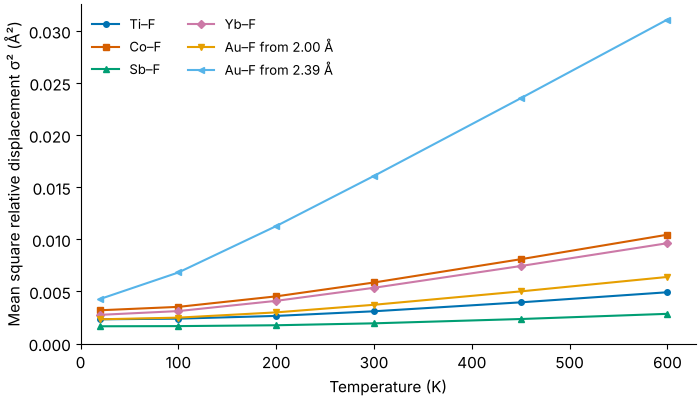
The mean σ² of each kind of near contact in S60. A stiff bond has a small value that rises slowly.

#### Pair distribution

Every pair within 13.5 Å adds a Gaussian of variance σ² at its distance. With ρᵢⱼ(r) the pairs of two elements per Å and per atom, each counted from both of its atoms, ρ the atoms per Å³ and w an element's weight, G(r) = Σ wᵢ·wⱼ·ρᵢⱼ(r)/(⟨w⟩²·r) − 4πr·ρ. Here ρ = 1/14.655. For X-rays w is taken as the atomic number, and for neutrons it is the natural element's scattering length in pymatgen's table. That length is negative for Ti, whose pairs with the other elements give negative peaks. At 300 K, in 1/Å²:

| r (Å) | X-rays | neutrons |
| --- | --- | --- |
| 1.20 | −1.03 | −1.03 |
| 1.30 | −1.11 | −1.11 |
| 1.40 | −1.20 | −1.20 |
| 1.50 | −1.29 | −1.29 |
| 1.60 | −1.36 | −1.38 |
| 1.70 | −0.09 | −2.86 |
| 1.80 | 1.26 | −2.81 |
| 1.90 | 2.48 | −2.68 |
| 2.00 | 1.69 | −1.73 |
| 2.10 | 0.88 | −0.26 |
| 2.20 | 0.32 | 0.25 |
| 2.30 | −0.87 | −0.67 |
| 2.40 | −1.28 | −0.32 |
| 2.50 | −0.82 | 2.43 |
| 2.60 | −0.08 | 5.79 |
| 2.70 | −0.16 | 5.67 |
| 2.80 | −0.94 | 2.83 |
| 2.90 | −1.51 | 0.79 |
| 3.00 | −1.74 | 0.01 |
| 3.10 | −1.84 | −0.37 |
| 3.20 | −1.90 | −0.72 |
| 3.30 | −1.90 | −1.06 |
| 3.40 | −1.77 | −1.35 |
| 3.50 | −1.43 | −1.55 |
| 3.60 | −0.26 | −1.22 |
| 3.70 | 1.98 | −0.03 |
| 3.80 | 3.03 | −0.19 |
| 3.90 | 2.56 | −0.85 |
| 4.00 | 1.85 | −1.13 |
| 4.10 | 1.31 | −1.09 |
| 4.20 | 0.38 | −0.84 |
| 4.30 | 0.12 | −0.78 |
| 4.40 | 0.18 | −0.69 |
| 4.50 | 0.20 | −0.36 |
| 4.60 | 0.07 | 0.05 |
| 4.70 | −0.18 | 0.35 |
| 4.80 | −0.38 | 0.55 |
| 4.90 | −0.45 | 0.74 |
| 5.00 | −0.50 | 0.97 |
| 5.10 | −0.64 | 1.20 |
| 5.20 | −0.74 | 1.29 |
| 5.30 | −0.63 | 1.13 |
| 5.40 | −0.19 | 0.75 |
| 5.50 | 0.23 | 0.33 |
| 5.60 | 0.17 | −0.09 |
| 5.70 | −0.05 | −0.46 |
| 5.80 | 0.00 | −0.56 |
| 5.90 | 0.23 | −0.52 |
| 6.00 | 0.39 | −0.53 |
| 6.10 | 0.44 | −0.48 |
| 6.20 | 0.39 | −0.43 |
| 6.30 | 0.07 | −0.48 |
| 6.40 | −0.33 | −0.55 |
| 6.50 | −0.59 | −0.54 |
| 6.60 | −0.75 | −0.48 |
| 6.70 | −0.83 | −0.37 |
| 6.80 | −0.76 | −0.17 |
| 6.90 | −0.53 | 0.09 |
| 7.00 | −0.24 | 0.33 |
| 7.10 | −0.03 | 0.49 |
| 7.20 | 0.07 | 0.57 |
| 7.30 | 0.13 | 0.54 |
| 7.40 | 0.23 | 0.38 |
| 7.50 | 0.32 | 0.22 |
| 7.60 | 0.39 | 0.19 |
| 7.70 | 0.53 | 0.20 |
| 7.80 | 0.56 | 0.23 |
| 7.90 | 0.58 | 0.26 |
| 8.00 | 0.32 | 0.07 |

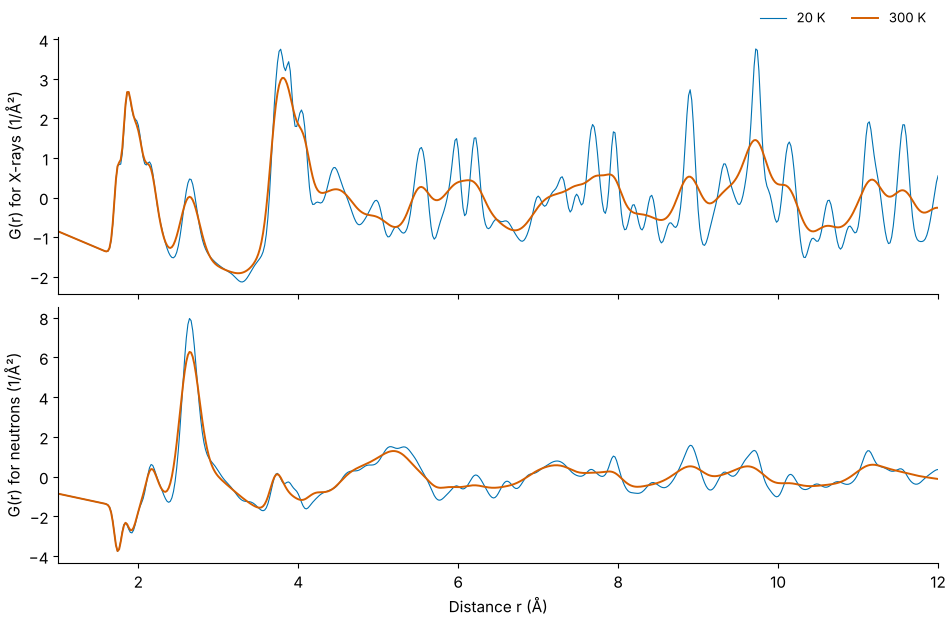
The reduced pair distribution function of S60 at 20 and 300 K, weighted for X-rays and for neutrons. The peaks' widths come from harmonic vibration alone, with no instrument's blur.

#### Kinetic energies and isotopes

An atom's kinetic energy K is half of its share of every mode's energy, and its mean force constant is its mass times its mean square angular frequency. K exceeds the classical 3kT/2 by an amount that, when hot, goes as the force constant over the mass, so among one element's sites the stiffest draws the heavy isotopes most. Modes too soft to count elsewhere are given their classical energy here. For a nominal isotope one unit heavier than the element's mean mass m, whether or not it has one, ln β = (K/kT − 3/2)/(m + 1), to first order in the mass. For the first site below at 300 K that is (47.101/25.852 − 1.5)/(19.00 + 1) = 16.10×10⁻³. Between two phases at equilibrium the difference of their 1000 ln β is the vibrational part of the fractionation, per thousand. In the heaviest elements the nucleus's size matters more.

| Element | Atoms | Nearest neighbour (Å) | K at 20 K (meV) | K at 300 K | K at 600 K | Force constant (N/m) | 1000 ln β at 300 K | At 600 K |
| --- | --- | --- | --- | --- | --- | --- | --- | --- |
| F | 1 | 1.912 | 28.140 | 47.101 | 81.984 | 136 | 16.10 | 4.28 |
| F | 1 | 1.733 | 28.506 | 49.165 | 83.390 | 184 | 20.09 | 5.64 |
| F | 1 | 1.745 | 29.665 | 49.430 | 83.493 | 187 | 20.60 | 5.74 |
| F | 1 | 1.869 | 29.810 | 47.798 | 82.367 | 148 | 17.45 | 4.65 |
| F | 1 | 1.940 | 28.984 | 47.319 | 82.080 | 139 | 16.52 | 4.38 |
| F | 1 | 1.882 | 27.608 | 46.800 | 81.813 | 131 | 15.52 | 4.12 |
| F | 1 | 1.863 | 30.659 | 48.248 | 82.612 | 156 | 18.32 | 4.89 |
| F | 1 | 1.854 | 28.210 | 47.151 | 82.029 | 138 | 16.20 | 4.33 |
| F | 1 | 1.930 | 30.411 | 48.245 | 82.615 | 156 | 18.31 | 4.89 |
| F | 1 | 1.833 | 28.141 | 47.381 | 82.181 | 143 | 16.64 | 4.47 |
| F | 1 | 1.738 | 28.838 | 49.232 | 83.406 | 184 | 20.22 | 5.66 |
| F | 1 | 1.743 | 27.846 | 48.955 | 83.242 | 179 | 19.68 | 5.50 |
| F | 1 | 1.909 | 29.599 | 47.370 | 82.096 | 140 | 16.62 | 4.39 |
| F | 1 | 1.982 | 31.162 | 48.427 | 82.684 | 158 | 18.66 | 4.96 |
| F | 1 | 1.973 | 27.163 | 46.239 | 81.482 | 120 | 14.43 | 3.80 |
| F | 1 | 1.846 | 30.117 | 49.700 | 83.586 | 189 | 21.12 | 5.83 |
| F | 1 | 1.898 | 29.674 | 48.181 | 82.604 | 156 | 18.19 | 4.88 |
| F | 1 | 1.980 | 28.679 | 46.944 | 81.860 | 132 | 15.80 | 4.16 |
| F | 1 | 1.835 | 31.484 | 50.384 | 83.995 | 202 | 22.45 | 6.23 |
| F | 1 | 1.726 | 28.756 | 49.637 | 83.688 | 194 | 21.00 | 5.93 |
| F | 1 | 1.902 | 31.144 | 49.148 | 83.167 | 174 | 20.06 | 5.43 |
| F | 1 | 1.999 | 28.160 | 47.034 | 81.938 | 135 | 15.97 | 4.24 |
| F | 1 | 1.848 | 28.372 | 47.803 | 82.438 | 152 | 17.46 | 4.72 |
| F | 1 | 1.737 | 28.740 | 49.284 | 83.444 | 186 | 20.32 | 5.69 |
| F | 1 | 1.809 | 29.921 | 48.408 | 82.770 | 162 | 18.63 | 5.04 |
| F | 1 | 1.740 | 28.938 | 49.221 | 83.399 | 184 | 20.20 | 5.65 |
| F | 1 | 1.934 | 29.726 | 47.455 | 82.137 | 141 | 16.78 | 4.43 |
| F | 1 | 1.930 | 30.798 | 48.184 | 82.558 | 154 | 18.19 | 4.84 |
| F | 1 | 1.866 | 28.347 | 47.204 | 82.055 | 139 | 16.30 | 4.35 |
| F | 1 | 1.780 | 27.296 | 47.779 | 82.481 | 154 | 17.41 | 4.76 |
| F | 1 | 1.736 | 28.519 | 49.175 | 83.386 | 184 | 20.11 | 5.64 |
| F | 1 | 1.749 | 28.771 | 48.849 | 83.157 | 176 | 19.48 | 5.42 |
| F | 1 | 1.963 | 28.366 | 46.797 | 81.778 | 130 | 15.51 | 4.08 |
| F | 1 | 1.871 | 28.313 | 47.376 | 82.158 | 142 | 16.63 | 4.45 |
| F | 1 | 1.850 | 30.276 | 49.609 | 83.523 | 187 | 20.95 | 5.77 |
| F | 1 | 1.864 | 28.588 | 47.349 | 82.139 | 142 | 16.58 | 4.43 |
| Ti | 1 | 1.743 | 35.086 | 52.007 | 84.871 | 578 | 10.47 | 2.90 |
| Ti | 1 | 1.737 | 34.555 | 51.698 | 84.708 | 565 | 10.23 | 2.83 |
| Ti | 1 | 1.726 | 34.989 | 51.841 | 84.763 | 569 | 10.34 | 2.85 |
| Ti | 1 | 1.733 | 35.563 | 51.761 | 84.673 | 560 | 10.28 | 2.82 |
| Ti | 1 | 1.749 | 35.553 | 51.739 | 84.652 | 558 | 10.26 | 2.81 |
| Ti | 1 | 1.736 | 34.737 | 51.896 | 84.825 | 575 | 10.38 | 2.88 |
| Co | 1 | 1.966 | 19.898 | 42.857 | 79.659 | 199 | 2.63 | 0.68 |
| Sb | 1 | 1.835 | 23.279 | 46.618 | 81.865 | 863 | 2.47 | 0.68 |
| Yb | 1 | 2.122 | 12.611 | 40.698 | 78.541 | 273 | 0.43 | 0.11 |
| Au | 1 | 1.999 | 9.409 | 40.180 | 78.285 | 231 | 0.27 | 0.07 |

### Limits

As a test, six supercells were drawn from the harmonic phonons' own distribution of displacements, with zero-point motion. This is the rms force that the harmonic constants miss in them, as a share of the whole, at the first of 100, 300 and 600 K where it passes 40%. The test's supercell is smaller than the phonons', and has harmonic constants of its own. A large share need not shift an element's mean frequency much.

| T (K) | All atoms of S60 | F | Ti | Co | Sb | Yb | Au |
| --- | --- | --- | --- | --- | --- | --- | --- |
| 600 | 52% | 56% | 45% | 48% | 46% | 40% | 52% |

The motion is harmonic, so the peaks are symmetric. These values have no error bar of their own. With the force constants interpolated between the supercell's own wave vectors, S60 has imaginary modes down to 0.17i THz, which are left out of any sum that meets them. At q = (0, 1/8, 1/8) in the conventional cell's reciprocal axes, interpolation gives 0.17i THz, and a supercell that holds that wave vector gives 0.30 THz. So that mode is an artefact of the interpolation. The potential has no spins, so magnetic order, its heat capacity and its coupling to the lattice are left out. In S60 52% of the rms force at 600 K isn't harmonic, so its values at that temperature and above are rough. No separate long-range electric term is added to the phonons, so the splitting of longitudinal from transverse optical modes is missing at Γ and rough near it.
